# Simulated properties of MgAlAt5, polymorph S3

The nominal charges in MgAlAt5 are Mg +2, Al +3 and At -1. A structure search gave the polymorphs and their orderings their names. PET-MAD and PET-OMat are open learned potentials, and are named wherever they're used. Our DFT code, like VASP, is a plane-wave DFT code. These logs supplement a report on the compound, whose other calculations supply the inputs that aren't derived here.

S3, an ordered state, as relaxed in r²SCAN+rVV10 with no U, in fractional coordinates:
P1; a 7.394, b 8.724, c 18.415, α 83.1, β 78.7, γ 90.0
Mg 0.987 0.782 0.001
Mg 0.990 0.283 0.001
Mg 0.489 0.033 0.001
Mg 0.488 0.533 0.000
Al 0.131 0.703 0.365
Al 0.525 0.866 0.638
Al 0.631 0.434 0.365
Al 0.026 0.133 0.638
At 0.075 0.647 0.506
At 0.005 0.461 0.302
At 0.703 0.808 0.904
At 0.203 0.057 0.905
At 0.640 0.613 0.703
At 0.775 0.509 0.096
At 0.582 0.919 0.497
At 0.519 0.213 0.300
At 0.141 0.354 0.703
At 0.275 0.757 0.096
At 0.574 0.417 0.507
At 0.505 0.708 0.302
At 0.201 0.557 0.903
At 0.701 0.307 0.904
At 0.152 0.859 0.702
At 0.275 0.260 0.098
At 0.081 0.150 0.497
At 0.020 0.957 0.299
At 0.652 0.109 0.701
At 0.775 0.009 0.097
Mg has 6 At at 3.00–3.05 Å; Al has 4 At at 2.55–2.78 Å.
By those neighbours, the Mg polyhedra share edges with one another and form sheets; the Al polyhedra share corners with one another and form chains. All the bonds between cations and anions together form chains and sheets.

A calculation below may use another cell or other axes, or relax the structure again.

## Charges and bonding of MgAlAt5 in polymorph S3

It is one ordered structure, in space group P1.

Bader's analysis divides space at the surfaces across which the electron density has no gradient, so that each nucleus has a basin. The basins were found in the density of all electrons, rebuilt from the projector-augmented waves, with the weights of Yu and Trinkle in critic2. The smooth valence density was then added up in them, since a grid can't resolve the cusps at the nuclei.

The cell has 28 atoms, and these vectors in Å, which fix the axes x, y and z and all fractional coordinates: a₁ = (7.3942, 0.0047, -0.0211); a₂ = (-0.0058, 8.7242, 0.0024); a₃ = (-3.7342, -2.2052, 17.9344). The density is that of r²SCAN+rVV10 in VASP at 600 eV, on a 3×2×1 mesh of k-points, and is tabulated on a grid of 128×150×320 points.

```
       N       E                     dE             d eps       ncg     rms          rms(c)
DAV:   1    -0.124629171508E+04   -0.12463E+04   -0.64152E+00  2312   0.128E+01    0.286E+00
DAV:   2    -0.124620582905E+04    0.85886E-01   -0.73326E-01  2960   0.485E+00    0.207E+00
DAV:   3    -0.124620110640E+04    0.47227E-02   -0.33760E-01  2800   0.216E+00    0.711E-01
DAV:   4    -0.124619743636E+04    0.36700E-02   -0.64478E-02  2704   0.151E+00    0.718E-01
DAV:   5    -0.124619851849E+04   -0.10821E-02   -0.10372E-02  2696   0.654E-01    0.530E-01
DAV:   6    -0.124619842224E+04    0.96258E-04   -0.25714E-03  2688   0.321E-01    0.332E-01
DAV:   7    -0.124619849304E+04   -0.70806E-04   -0.83184E-04  2952   0.306E-01    0.330E-01
DAV:   8    -0.124619838449E+04    0.10855E-03   -0.38741E-04  2704   0.183E-01    0.127E-01
DAV:   9    -0.124619838628E+04   -0.17884E-05   -0.44121E-05  1920   0.483E-02
   1 F= -.12461984E+04 E0= -.12461984E+04  d E =-.407023E-35
```

This is critic2's table, with the atoms in order of atomic number. Volumes are in bohr³, each of 0.14818 Å³. The last column has the valence electrons in each basin, and the columns cp, ncp and mult, which label the sites, aren't used. Nor are Pop and Lap, the sums of the whole density and its Laplacian, which the cusps spoil.

```
* Integrated atomic properties
# Integrable properties 1 to 4
# Id   cp   ncp   Name  Z   mult     Volume            Pop             Lap          electrons
  1    1    1      Mg   12  --   4.91332072E+01  1.02823608E+01  3.16396542E-02  3.98317300E-01
  2    2    2      Mg   12  --   4.92931312E+01  1.02941076E+01  3.40032582E-01  3.97836711E-01
  3    3    3      Mg   12  --   4.92260182E+01  1.03409971E+01 -1.46021079E-01  3.97996528E-01
  4    4    4      Mg   12  --   4.91902315E+01  1.04052284E+01  6.02390342E-01  3.98194252E-01
  5    5    5      Al   13  --   6.01480409E+01  1.08497067E+01  1.57020251E-01  1.03880850E+00
  6    6    6      Al   13  --   6.01470657E+01  1.11703011E+01 -5.03277064E-01  1.03773669E+00
  7    7    7      Al   13  --   6.04170014E+01  1.10285496E+01  3.30815911E-03  1.04116651E+00
  8    8    8      Al   13  --   6.05138484E+01  1.12624798E+01 -6.99435553E-01  1.04103712E+00
  9    9    9      At   85  --   3.69244722E+02  8.50892967E+01  3.82621750E+00  1.76380349E+01
  10   10   10     At   85  --   3.63495102E+02  8.32543276E+01 -1.17021528E-01  1.76685663E+01
  11   11   11     At   85  --   3.59348693E+02  8.17267841E+01  3.66023745E-01  1.78034169E+01
  12   12   12     At   85  --   3.59216308E+02  8.05398513E+01 -1.24677315E-01  1.78029289E+01
  13   13   13     At   85  --   3.87487015E+02  1.16744431E+02 -7.57771580E+00  1.76518190E+01
  14   14   14     At   85  --   3.58485850E+02  8.04562686E+01 -2.95226951E-01  1.78037423E+01
  15   15   15     At   85  --   3.69194849E+02  1.03487760E+02  2.91228696E+00  1.76385714E+01
  16   16   16     At   85  --   3.90059706E+02  1.01684393E+02 -1.49861249E-03  1.76512599E+01
  17   17   17     At   85  --   3.87598744E+02  1.03064937E+02 -4.38540425E+00  1.76507227E+01
  18   18   18     At   85  --   3.58782633E+02  8.04335433E+01 -1.34618546E+00  1.78036946E+01
  19   19   19     At   85  --   3.68091901E+02  8.00677731E+01 -3.09488304E+00  1.76380191E+01
  20   20   20     At   85  --   3.63605807E+02  8.19311718E+01  6.88166835E-01  1.76675396E+01
  21   21   21     At   85  --   3.60664166E+02  8.08183108E+01  1.82246352E+00  1.78013897E+01
  22   22   22     At   85  --   3.61035043E+02  8.14338061E+01  1.04763877E+00  1.78009203E+01
  23   23   23     At   85  --   3.60875519E+02  8.27407506E+01  1.23749843E+00  1.76673198E+01
  24   24   24     At   85  --   3.63798315E+02  8.31918244E+01  1.28537246E+00  1.78013318E+01
  25   25   25     At   85  --   3.68994147E+02  8.51171218E+01 -2.06705889E+00  1.76384955E+01
  26   26   26     At   85  --   3.89776672E+02  8.19482174E+01  6.23354192E-01  1.76508682E+01
  27   27   27     At   85  --   3.60982155E+02  8.24744297E+01  4.80424968E+00  1.76686850E+01
  28   28   28     At   85  --   3.64083941E+02  8.13366736E+01  6.10742454E-01  1.78015811E+01
------------------------------------------------------------------------------------------------
  Sum                            7.80288983E+03  1.82317540E+03 -5.20320453E-11  3.60000000E+02
```

critic2 took 31.8 s, reading the grids included, with 16 threads (Intel(R) Xeon(R) Processor @ 2.80GHz).

The basins hold 360.000 of the cell's 360 valence electrons, and fill 1156.27 of its 1156.27 Å³. An atom's charge is the valence count that the calculation gives it, less the electrons N in its basin. Its radius is that of a sphere of the basin's volume.

| Site | Atoms | Fractional position | Valence | N | Charge (e) | Volume (Å³) | Radius (Å) |
| --- | --- | --- | --- | --- | --- | --- | --- |
| Mg1 | 1 | 0.012 0.782 0.000 | 2 | 0.398 | +1.602 | 7.28 | 1.20 |
| Mg2 | 1 | 0.010 0.283 0.999 | 2 | 0.398 | +1.602 | 7.30 | 1.20 |
| Mg3 | 1 | 0.510 0.033 0.999 | 2 | 0.398 | +1.602 | 7.29 | 1.20 |
| Mg4 | 1 | 0.512 0.533 0.000 | 2 | 0.398 | +1.602 | 7.29 | 1.20 |
| Al1 | 1 | 0.504 0.703 0.635 | 3 | 1.039 | +1.961 | 8.91 | 1.29 |
| Al2 | 1 | 0.837 0.866 0.362 | 3 | 1.038 | +1.962 | 8.91 | 1.29 |
| Al3 | 1 | 0.004 0.434 0.635 | 3 | 1.041 | +1.959 | 8.95 | 1.29 |
| Al4 | 1 | 0.336 0.133 0.362 | 3 | 1.041 | +1.959 | 8.97 | 1.29 |
| At1 | 1 | 0.418 0.647 0.494 | 17 | 17.638 | -0.638 | 54.72 | 2.36 |
| At2 | 1 | 0.694 0.461 0.698 | 17 | 17.669 | -0.669 | 53.86 | 2.34 |
| At3 | 1 | 0.393 0.808 0.096 | 17 | 17.803 | -0.803 | 53.25 | 2.33 |
| At4 | 1 | 0.892 0.057 0.095 | 17 | 17.803 | -0.803 | 53.23 | 2.33 |
| At5 | 1 | 0.657 0.613 0.297 | 17 | 17.652 | -0.652 | 57.42 | 2.39 |
| At6 | 1 | 0.129 0.509 0.904 | 17 | 17.804 | -0.804 | 53.12 | 2.33 |
| At7 | 1 | 0.921 0.919 0.503 | 17 | 17.639 | -0.639 | 54.71 | 2.35 |
| At8 | 1 | 0.181 0.213 0.700 | 17 | 17.651 | -0.651 | 57.80 | 2.40 |
| At9 | 1 | 0.156 0.354 0.297 | 17 | 17.651 | -0.651 | 57.44 | 2.39 |
| At10 | 1 | 0.629 0.757 0.904 | 17 | 17.804 | -0.804 | 53.17 | 2.33 |
| At11 | 1 | 0.919 0.417 0.493 | 17 | 17.638 | -0.638 | 54.55 | 2.35 |
| At12 | 1 | 0.193 0.708 0.698 | 17 | 17.668 | -0.668 | 53.88 | 2.34 |
| At13 | 1 | 0.895 0.557 0.097 | 17 | 17.801 | -0.801 | 53.44 | 2.34 |
| At14 | 1 | 0.395 0.307 0.096 | 17 | 17.801 | -0.801 | 53.50 | 2.34 |
| At15 | 1 | 0.147 0.859 0.298 | 17 | 17.667 | -0.667 | 53.48 | 2.34 |
| At16 | 1 | 0.628 0.260 0.902 | 17 | 17.801 | -0.801 | 53.91 | 2.34 |
| At17 | 1 | 0.422 0.150 0.503 | 17 | 17.639 | -0.639 | 54.68 | 2.35 |
| At18 | 1 | 0.681 0.957 0.701 | 17 | 17.651 | -0.651 | 57.76 | 2.40 |
| At19 | 1 | 0.647 0.109 0.299 | 17 | 17.669 | -0.669 | 53.49 | 2.34 |
| At20 | 1 | 0.128 0.009 0.903 | 17 | 17.802 | -0.802 | 53.95 | 2.34 |

For an error bar the charges were found again in r²SCAN with lighter settings: 500 eV, a 2×2×1 mesh, a grid of 108×120×256 points and no rVV10.

```
* Integrated atomic properties
# Integrable properties 1 to 4
# Id   cp   ncp   Name  Z   mult     Volume            Pop             Lap          electrons
  1    1    1      Mg   12  --   4.92849984E+01  1.05261280E+01  4.36238850E-01  3.98704797E-01
  2    2    2      Mg   12  --   4.94388222E+01  1.10500484E+01  3.09001838E-01  3.98129571E-01
  3    3    3      Mg   12  --   4.93764279E+01  1.05033016E+01 -6.13104615E-04  3.98348584E-01
  4    4    4      Mg   12  --   4.93370822E+01  1.06194865E+01  3.24245283E-01  3.98505453E-01
  5    5    5      Al   13  --   6.01511790E+01  1.07242567E+01  2.92653691E-01  1.03977777E+00
  6    6    6      Al   13  --   6.01805386E+01  1.08613574E+01 -4.55032663E-01  1.03892717E+00
  7    7    7      Al   13  --   6.04121184E+01  1.08584269E+01 -2.32566682E-01  1.04203839E+00
  8    8    8      Al   13  --   6.05448630E+01  1.09253803E+01  1.24044985E+00  1.04205123E+00
  9    9    9      At   85  --   3.69125241E+02  7.91361007E+01  6.38322139E-01  1.76367420E+01
  10   10   10     At   85  --   3.63709577E+02  8.70933868E+01  7.79572155E-02  1.76687227E+01
  11   11   11     At   85  --   3.59282630E+02  7.93249395E+01  1.10174668E+00  1.78032695E+01
  12   12   12     At   85  --   3.59152967E+02  8.19957415E+01  1.44465229E+00  1.78027523E+01
  13   13   13     At   85  --   3.87412889E+02  8.31021422E+01 -6.23532460E-01  1.76519879E+01
  14   14   14     At   85  --   3.58387767E+02  8.43145065E+01  4.78202966E+00  1.78033713E+01
  15   15   15     At   85  --   3.69071412E+02  7.95081100E+01  1.19548258E+00  1.76371159E+01
  16   16   16     At   85  --   3.89994481E+02  7.85501045E+01  3.99197891E+00  1.76518570E+01
  17   17   17     At   85  --   3.87536915E+02  8.09373841E+01  2.01861031E+00  1.76511311E+01
  18   18   18     At   85  --   3.58683517E+02  8.52635484E+01 -3.88433759E-01  1.78034029E+01
  19   19   19     At   85  --   3.67969519E+02  9.47208558E+01 -3.50161925E+00  1.76366499E+01
  20   20   20     At   85  --   3.63809130E+02  1.02518085E+02 -5.76332393E+00  1.76675511E+01
  21   21   21     At   85  --   3.60565937E+02  8.68915930E+01  9.39794333E-01  1.78012624E+01
  22   22   22     At   85  --   3.60942853E+02  7.97601819E+01  4.87815809E-01  1.78008179E+01
  23   23   23     At   85  --   3.61047758E+02  8.56694364E+01 -1.07103993E+00  1.76673694E+01
  24   24   24     At   85  --   3.63726972E+02  9.55664697E+01 -1.73029788E+00  1.78012028E+01
  25   25   25     At   85  --   3.68875457E+02  8.65930202E+01 -1.35096374E+00  1.76371261E+01
  26   26   26     At   85  --   3.89690554E+02  7.87837286E+01  8.60763630E-01  1.76511183E+01
  27   27   27     At   85  --   3.61166058E+02  8.30360436E+01 -3.07397292E+00  1.76687195E+01
  28   28   28     At   85  --   3.64012171E+02  1.01715326E+02 -1.95034676E+00  1.78013497E+01
------------------------------------------------------------------------------------------------
  Sum                            7.80288983E+03  1.80054909E+03  1.01259001E-11  3.60000003E+02
```

critic2 took 11.8 s, reading the grids included, with 16 threads (AMD EPYC).

Then they were found with those settings in the hybrid HSE06.

```
       N       E                     dE             d eps       ncg     rms          rms(c)
DAV:   1    -0.815214033447E+02   -0.81521E+02   -0.57728E+00  2408   0.105E+01    0.102E+01
DAV:   2    -0.815590689887E+02   -0.37666E-01   -0.25547E-01  2976   0.334E+00    0.982E+00
DAV:   3    -0.815554900543E+02    0.35789E-02   -0.16514E-02  2064   0.827E-01    0.857E+00
DAV:   4    -0.815527968154E+02    0.26932E-02   -0.21715E-03  1288   0.365E-01    0.663E+00
DAV:   5    -0.815515531990E+02    0.12436E-02   -0.25936E-03  1288   0.217E-01    0.502E+00
DAV:   6    -0.815510660765E+02    0.48712E-03   -0.94848E-04  1040   0.202E-01    0.379E+00
DAV:   7    -0.815508563534E+02    0.20972E-03   -0.71817E-04   936   0.220E-01    0.285E+00
DAV:   8    -0.815508087805E+02    0.47573E-04   -0.69459E-04   928   0.181E-01    0.214E+00
DAV:   9    -0.815508273726E+02   -0.18592E-04   -0.55793E-04   896   0.189E-01    0.161E+00
DAV:  10    -0.815508717638E+02   -0.44391E-04   -0.48816E-04   896   0.154E-01    0.120E+00
DAV:  11    -0.815509207371E+02   -0.48973E-04   -0.39165E-04   872   0.148E-01    0.905E-01
DAV:  12    -0.815509634919E+02   -0.42755E-04   -0.30780E-04   872   0.124E-01    0.675E-01
DAV:  13    -0.815509977929E+02   -0.34301E-04   -0.23619E-04   872   0.108E-01    0.507E-01
DAV:  14    -0.815510226298E+02   -0.24837E-04   -0.17597E-04   872   0.972E-02
   1 F= -.81551023E+02 E0= -.81551023E+02  d E =-.743911E-21
```

```
* Integrated atomic properties
# Integrable properties 1 to 4
# Id   cp   ncp   Name  Z   mult     Volume            Pop             Lap          electrons
  1    1    1      Mg   12  --   5.01430019E+01  1.05461517E+01  2.93416052E-01  4.17629878E-01
  2    2    2      Mg   12  --   5.03027930E+01  1.10701347E+01  2.47360833E-01  4.17090602E-01
  3    3    3      Mg   12  --   5.02375738E+01  1.05233461E+01 -4.96172821E-02  4.17292295E-01
  4    4    4      Mg   12  --   5.01979242E+01  1.06395423E+01  3.31784016E-01  4.17454878E-01
  5    5    5      Al   13  --   6.10391683E+01  1.07419749E+01  3.73847172E-01  1.05793283E+00
  6    6    6      Al   13  --   6.10882657E+01  1.08791761E+01 -4.25284840E-01  1.05714418E+00
  7    7    7      Al   13  --   6.13003061E+01  1.08761371E+01 -3.19682883E-01  1.06018999E+00
  8    8    8      Al   13  --   6.14504026E+01  1.09431639E+01  1.27500557E+00  1.06023752E+00
  9    9    9      At   85  --   3.68714913E+02  7.91278094E+01  7.48412890E-01  1.76289570E+01
  10   10   10     At   85  --   3.63573541E+02  8.70883714E+01  5.68943869E-02  1.76642000E+01
  11   11   11     At   85  --   3.58835505E+02  7.93151874E+01  9.65400046E-01  1.77928192E+01
  12   12   12     At   85  --   3.58702974E+02  8.19859075E+01  1.53565423E+00  1.77922734E+01
  13   13   13     At   85  --   3.87129047E+02  8.30974180E+01 -5.81777972E-01  1.76478413E+01
  14   14   14     At   85  --   3.57897415E+02  8.43043928E+01  4.97246736E+00  1.77926810E+01
  15   15   15     At   85  --   3.68672566E+02  7.94998946E+01  1.22957366E+00  1.76294084E+01
  16   16   16     At   85  --   3.89762259E+02  7.85456012E+01  4.16388804E+00  1.76479624E+01
  17   17   17     At   85  --   3.87269010E+02  8.09328554E+01  2.05474937E+00  1.76471641E+01
  18   18   18     At   85  --   3.58190507E+02  8.52534318E+01 -3.32360046E-01  1.77926809E+01
  19   19   19     At   85  --   3.67563011E+02  9.47123397E+01 -3.48623522E+00  1.76289608E+01
  20   20   20     At   85  --   3.63665090E+02  1.02512856E+02 -6.10002203E+00  1.76630166E+01
  21   21   21     At   85  --   3.60112551E+02  8.68819813E+01  8.60196175E-01  1.77911378E+01
  22   22   22     At   85  --   3.60492839E+02  7.97507251E+01  5.80330271E-01  1.77906600E+01
  23   23   23     At   85  --   3.60853413E+02  8.56642056E+01 -1.17097363E+00  1.76625003E+01
  24   24   24     At   85  --   3.63253086E+02  9.55565573E+01 -1.60261694E+00  1.77909746E+01
  25   25   25     At   85  --   3.68483181E+02  8.65847837E+01 -1.57166731E+00  1.76294365E+01
  26   26   26     At   85  --   3.89441075E+02  7.87791404E+01  9.07976851E-01  1.76471749E+01
  27   27   27     At   85  --   3.60979072E+02  8.30310872E+01 -3.11601096E+00  1.76640279E+01
  28   28   28     At   85  --   3.63539347E+02  1.01705375E+02 -1.84070779E+00  1.77911534E+01
------------------------------------------------------------------------------------------------
  Sum                            7.80288983E+03  1.80054955E+03  7.00017821E-12  3.60000003E+02
```

The error bar is the root of the sum of the squares of the two changes in each element's mean. It covers the settings and the choice between these two functionals, and not the choice of how to divide space.

| Element | First run (e) | Lighter settings (e) | HSE06 (e) | ± |
| --- | --- | --- | --- | --- |
| Mg | +1.602 | +1.602 | +1.583 | 0.019 |
| Al | +1.960 | +1.959 | +1.941 | 0.018 |
| At | -0.712 | -0.712 | -0.705 | 0.007 |

Hirshfeld's rule divides space otherwise. It shares the density at each point among the atoms in proportion to their free, neutral densities, and usually gives smaller charges. Here it was applied to the smooth valence density of the first run.

```
* Integrated atomic properties
# Integrable properties 1 to 4
# Id   cp   ncp   Name  Z   mult     Volume            Pop             Lap          electrons
  1    1    1      Mg   12  --   1.59169273E+02  1.16764886E+01  1.60239842E+00  1.80865318E+00
  2    2    2      Mg   12  --   1.59506913E+02  1.16847758E+01  1.60160169E+00  1.80457386E+00
  3    3    3      Mg   12  --   1.59521673E+02  1.17337385E+01  1.60214738E+00  1.80685013E+00
  4    4    4      Mg   12  --   1.59118030E+02  1.17973474E+01  1.60314056E+00  1.80650734E+00
  5    5    5      Al   13  --   1.89684972E+02  1.26499417E+01  1.74714206E+00  2.85492844E+00
  6    6    6      Al   13  --   1.90131997E+02  1.29717323E+01  1.75426699E+00  2.85511833E+00
  7    7    7      Al   13  --   1.89529366E+02  1.28265876E+01  1.75093112E+00  2.85519373E+00
  8    8    8      Al   13  --   1.90123189E+02  1.30605954E+01  1.75189193E+00  2.85513984E+00
  9    9    9      At   85  --   3.29422508E+02  8.45345442E+01 -5.05376832E-01  1.70776741E+01
  10   10   10     At   85  --   3.18526560E+02  8.25513368E+01 -7.16888127E-01  1.69599327E+01
  11   11   11     At   85  --   3.04604312E+02  8.10313986E+01 -8.01953599E-01  1.70999309E+01
  12   12   12     At   85  --   3.04510764E+02  7.98428961E+01 -8.02855414E-01  1.70978337E+01
  13   13   13     At   85  --   3.43191445E+02  1.16202919E+02 -5.24447837E-01  1.71056541E+01
  14   14   14     At   85  --   3.03791027E+02  7.97578785E+01 -8.06790373E-01  1.70971194E+01
  15   15   15     At   85  --   3.29447633E+02  1.02932413E+02 -5.08593496E-01  1.70775592E+01
  16   16   16     At   85  --   3.45444235E+02  1.01143964E+02 -5.20652835E-01  1.71061443E+01
  17   17   17     At   85  --   3.43054520E+02  1.02524368E+02 -5.22328529E-01  1.71054940E+01
  18   18   18     At   85  --   3.03806662E+02  7.97349085E+01 -8.07300881E-01  1.70968668E+01
  19   19   19     At   85  --   3.28444797E+02  7.95127805E+01 -5.05422610E-01  1.70773674E+01
  20   20   20     At   85  --   3.18836546E+02  8.12299670E+01 -7.16523377E-01  1.69607241E+01
  21   21   21     At   85  --   3.05319826E+02  8.01227159E+01 -8.03242626E-01  1.70978345E+01
  22   22   22     At   85  --   3.05728834E+02  8.07373233E+01 -8.04315787E-01  1.70964012E+01
  23   23   23     At   85  --   3.15681189E+02  8.20377048E+01 -7.17894979E-01  1.69586373E+01
  24   24   24     At   85  --   3.07963675E+02  8.24970095E+01 -8.01531276E-01  1.70985805E+01
  25   25   25     At   85  --   3.29376328E+02  8.45617452E+01 -5.07672360E-01  1.70774392E+01
  26   26   26     At   85  --   3.45219661E+02  8.14064330E+01 -5.19030629E-01  1.71044397E+01
  27   27   27     At   85  --   3.15594642E+02  8.17712604E+01 -7.18069623E-01  1.69598774E+01
  28   28   28     At   85  --   3.08139256E+02  8.06406300E+01 -8.02628946E-01  1.70975250E+01
------------------------------------------------------------------------------------------------
  Sum                            7.80288983E+03  1.82317540E+03  7.68708386E-09  3.60000000E+02
```

critic2 took 38.2 s, reading the grids included, with 16 threads (Intel(R) Xeon(R) Processor @ 2.80GHz).

| Element | Valence | Mean N | Hirshfeld charge (e) | Bader charge (e) |
| --- | --- | --- | --- | --- |
| Mg | 2 | 1.807 | +0.193 | +1.602 |
| Al | 3 | 2.855 | +0.145 | +1.960 |
| At | 17 | 17.068 | -0.068 | -0.712 |

The nominal charges are oxidation states that were assumed with the composition, and not calculated, so they need not be this structure's. Against them the mean Bader charges are Mg +1.60 for +2 (80%), Al +1.96 for +3 (65%) and At -0.71 for -1 (71%).

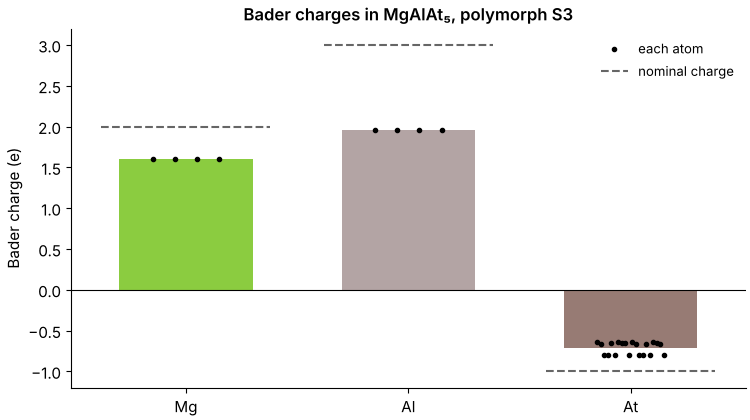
The Bader charge of each atom (dots) and each element's mean (bars), with the assumed nominal charges (dashed).

Neighbours are pairs with no third atom in the sphere that they span, and within 1.2 times either atom's nearest distance, with each distance scaled by the two covalent radii. A contact with under a fifth of the density of the densest one between the same elements is left out, as is one whose line dips twice. Along each pair's straight line the density of all electrons was interpolated, and its least value found. That lies close to the bond critical point of an unbent bond. It is low where closed shells touch, and higher where electrons are shared. Its place divides the distance into two radii.

| Pair | Distance (Å) | In the cell | Least density (e/Å³) | First radius (Å) | Second radius (Å) |
| --- | --- | --- | --- | --- | --- |
| Al2–At7 | 2.547 | 1 | 0.400 | 0.87 | 1.68 |
| Al4–At17 | 2.547 | 1 | 0.400 | 0.87 | 1.68 |
| Al3–At11 | 2.548 | 1 | 0.400 | 0.87 | 1.68 |
| Al1–At1 | 2.550 | 1 | 0.399 | 0.87 | 1.68 |
| Al2–At5 | 2.601 | 1 | 0.367 | 0.88 | 1.72 |
| Al1–At18 | 2.602 | 1 | 0.367 | 0.88 | 1.72 |
| Al3–At8 | 2.602 | 1 | 0.367 | 0.88 | 1.72 |
| Al4–At9 | 2.604 | 1 | 0.366 | 0.89 | 1.72 |
| Al1–At2 | 2.776 | 1 | 0.275 | 0.94 | 1.83 |
| Al2–At15 | 2.777 | 1 | 0.272 | 0.94 | 1.83 |
| Al3–At12 | 2.777 | 1 | 0.275 | 0.94 | 1.83 |
| Al4–At19 | 2.777 | 1 | 0.272 | 0.94 | 1.83 |
| Al4–At15 | 2.777 | 1 | 0.275 | 0.94 | 1.83 |
| Al2–At19 | 2.778 | 1 | 0.274 | 0.94 | 1.83 |
| Al3–At2 | 2.779 | 1 | 0.272 | 0.94 | 1.83 |
| Al1–At12 | 2.781 | 1 | 0.271 | 0.95 | 1.84 |
| Mg1–At3 | 3.001 | 1 | 0.135 | 1.05 | 1.95 |
| Mg3–At20 | 3.004 | 1 | 0.135 | 1.05 | 1.95 |
| Mg3–At4 | 3.008 | 1 | 0.134 | 1.05 | 1.96 |
| Mg1–At10 | 3.011 | 1 | 0.132 | 1.05 | 1.96 |
| Mg2–At16 | 3.013 | 1 | 0.132 | 1.05 | 1.96 |
| Mg4–At6 | 3.013 | 1 | 0.132 | 1.05 | 1.96 |
| Mg4–At13 | 3.016 | 1 | 0.131 | 1.06 | 1.96 |
| Mg2–At14 | 3.023 | 1 | 0.129 | 1.06 | 1.96 |
| Mg1–At6 | 3.027 | 1 | 0.129 | 1.06 | 1.97 |
| Mg4–At10 | 3.029 | 1 | 0.129 | 1.06 | 1.97 |
| Mg4–At14 | 3.035 | 1 | 0.127 | 1.06 | 1.97 |
| Mg2–At4 | 3.037 | 1 | 0.126 | 1.06 | 1.97 |
| Mg2–At6 | 3.038 | 1 | 0.126 | 1.06 | 1.97 |
| Mg2–At13 | 3.039 | 1 | 0.126 | 1.06 | 1.98 |
| Mg3–At14 | 3.042 | 1 | 0.125 | 1.06 | 1.98 |
| Mg3–At10 | 3.043 | 1 | 0.125 | 1.07 | 1.98 |
| Mg1–At4 | 3.044 | 1 | 0.125 | 1.07 | 1.98 |
| Mg3–At3 | 3.047 | 1 | 0.124 | 1.07 | 1.98 |
| Mg4–At16 | 3.047 | 1 | 0.124 | 1.07 | 1.98 |
| Mg4–At3 | 3.049 | 1 | 0.123 | 1.07 | 1.98 |
| Mg1–At20 | 3.050 | 1 | 0.123 | 1.07 | 1.98 |
| Mg2–At20 | 3.051 | 1 | 0.123 | 1.07 | 1.98 |
| Mg3–At16 | 3.052 | 1 | 0.122 | 1.07 | 1.98 |
| Mg1–At13 | 3.054 | 1 | 0.123 | 1.07 | 1.99 |

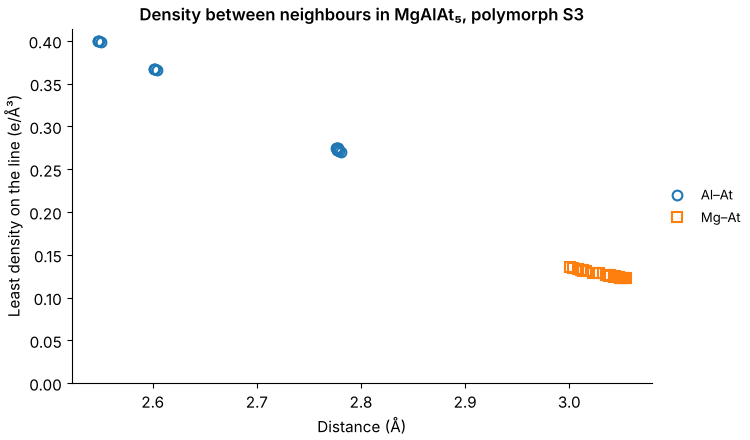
The least electron density on the straight line between each pair of neighbours, against their distance.

This is the density in e/Å³ along the densest contact of each pair of elements, against the share of the way from the first atom to the second.

| Share | Al–At, 2.55 Å | Mg–At, 3.00 Å |
| --- | --- | --- |
| 0.15 | 8.37 | 4.78 |
| 0.20 | 2.26 | 1.22 |
| 0.25 | 0.759 | 0.358 |
| 0.30 | 0.44 | 0.163 |
| 0.35 | 0.401 | 0.135 |
| 0.40 | 0.426 | 0.153 |
| 0.45 | 0.474 | 0.193 |
| 0.50 | 0.545 | 0.255 |
| 0.55 | 0.658 | 0.348 |
| 0.60 | 0.854 | 0.494 |
| 0.65 | 1.26 | 0.738 |
| 0.70 | 2.33 | 1.22 |
| 0.75 | 5.43 | 2.56 |
| 0.80 | 13.8 | 7.09 |
| 0.85 | 31.8 | 20.5 |

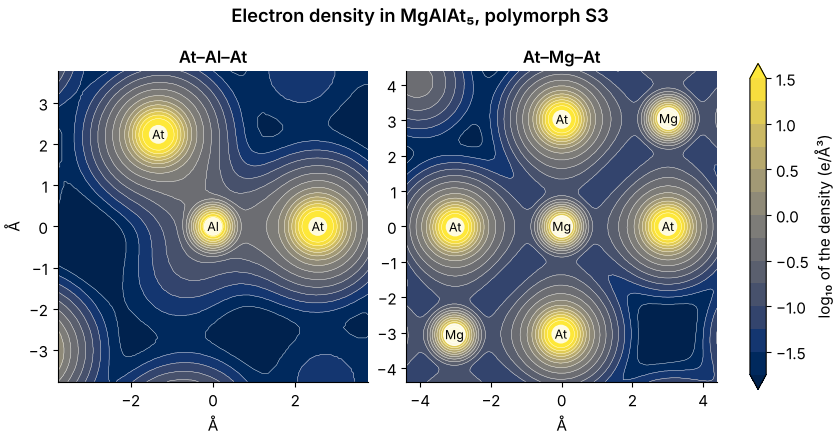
The density of all electrons in planes through At–Al–At and At–Mg–At, with contours a quarter of a decade apart. Atoms within 0.35 Å of a plane are labelled.

The electron localisation function, ELF, is near 1 where electrons pair, 0.5 in a uniform gas, and near 0 between closed shells. It was found from the smooth valence orbitals on a grid of 48×54×112 points, so it is only qualitative near a nucleus, and means nothing inside the cores. These are its values along the same lines.

| Share | Al–At | Mg–At |
| --- | --- | --- |
| 0.25 | 0.70 | 0.34 |
| 0.30 | 0.81 | 0.56 |
| 0.35 | 0.85 | 0.71 |
| 0.40 | 0.84 | 0.78 |
| 0.45 | 0.81 | 0.80 |
| 0.50 | 0.72 | 0.81 |
| 0.55 | 0.63 | 0.77 |
| 0.60 | 0.59 | 0.69 |
| 0.65 | 0.58 | 0.66 |
| 0.70 | 0.51 | 0.66 |
| 0.75 | 0.34 | 0.57 |

| Pair | Mean ELF where the density is least |
| --- | --- |
| Al–At | 0.84 |
| Mg–At | 0.68 |

Only the outer shell of Mg and Al counts in this ELF, which raises it beside those elements even where a bond is ionic. A high value there doesn't show covalent bonding.

Its maxima above 0.6 that lie over 0.45 Å from every nucleus mark bonding pairs, lone pairs, or the closed outer shell of an anion or a cation. One this close to a heavy atom can lie inside its core. In a void with almost no density the function is unreliable. Those over 0.5 Å beyond the nearest atom's covalent radius aren't listed. This is the highest beside each site.

| Nearest site | ELF | Fractional position | Distance (Å) | Next nearest | Its distance (Å) |
| --- | --- | --- | --- | --- | --- |
| Al1 | 0.86 | 0.562 0.796 0.661 | 0.94 | At18 | 1.66 |
| Al3 | 0.86 | 0.062 0.352 0.661 | 0.96 | At8 | 1.64 |
| Al4 | 0.85 | 0.271 0.222 0.339 | 1.00 | At9 | 1.61 |
| Al2 | 0.85 | 0.771 0.778 0.339 | 0.92 | At5 | 1.68 |
| At6 | 0.80 | 0.062 0.648 0.946 | 1.50 | Mg1 | 1.53 |
| Mg3 | 0.80 | 0.333 0.019 0.946 | 1.45 | At20 | 1.57 |
| Mg1 | 0.80 | 0.188 0.796 0.045 | 1.39 | At3 | 1.61 |
| At14 | 0.80 | 0.458 0.426 0.054 | 1.49 | Mg4 | 1.55 |
| Mg2 | 0.80 | 0.833 0.278 0.946 | 1.46 | At16 | 1.57 |
| Mg4 | 0.80 | 0.333 0.519 0.946 | 1.47 | At6 | 1.55 |
| At3 | 0.80 | 0.458 0.667 0.054 | 1.51 | Mg4 | 1.54 |
| At20 | 0.80 | 0.062 0.148 0.946 | 1.51 | Mg2 | 1.54 |
| At16 | 0.80 | 0.562 0.148 0.946 | 1.48 | Mg3 | 1.57 |
| At10 | 0.80 | 0.562 0.889 0.946 | 1.46 | Mg3 | 1.59 |
| At13 | 0.80 | 0.958 0.667 0.054 | 1.45 | Mg1 | 1.60 |
| At12 | 0.78 | 0.271 0.648 0.768 | 1.45 | Al3 | 3.22 |
| At2 | 0.78 | 0.771 0.556 0.768 | 1.45 | Al1 | 3.21 |
| At15 | 0.78 | 0.083 0.889 0.223 | 1.42 | At4 | 3.03 |
| At19 | 0.78 | 0.583 0.056 0.223 | 1.41 | At3 | 3.10 |
| At8 | 0.76 | 0.292 0.315 0.759 | 1.43 | Al3 | 3.07 |
| At18 | 0.76 | 0.833 0.889 0.750 | 1.47 | Al1 | 3.17 |
| At9 | 0.76 | 0.000 0.278 0.250 | 1.41 | At4 | 3.21 |
| At5 | 0.76 | 0.500 0.667 0.250 | 1.42 | At3 | 3.18 |
| At1 | 0.75 | 0.500 0.778 0.473 | 1.42 | Al1 | 3.13 |
| At17 | 0.75 | 0.354 0.296 0.527 | 1.43 | Al4 | 3.18 |
| At7 | 0.75 | 0.833 0.796 0.527 | 1.41 | Al2 | 3.18 |
| At11 | 0.75 | 0.000 0.278 0.473 | 1.39 | Al3 | 3.12 |
| At4 | 0.74 | 0.875 0.074 0.170 | 1.40 | At19 | 3.18 |

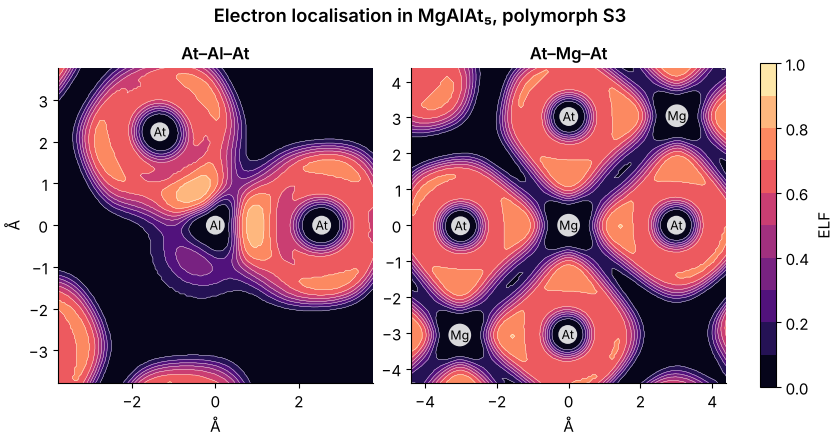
The electron localisation function of the valence electrons in planes through At–Al–At and At–Mg–At. Atoms within 0.35 Å of a plane are labelled, and values inside their cores mean nothing. Any specks or ragged edges where the density is low are numerical noise.

VASP averages an electron's electrostatic energy in the smooth density over a small sphere round each nucleus. Between atoms of one element, a lower energy tends to bind the core electrons more tightly. It isn't a core level, which also feels exchange and correlation, and the true shape of the atom's own shells inside its sphere. So calculated core levels can split by more or less. These are VASP's values in eV, with the atoms in order of atomic number.

```
 average (electrostatic) potential at core
       1 -44.4455       2 -44.4775       3 -44.4631       4 -44.4581       5 -82.8972
       6 -82.8958       7 -82.8910       8 -82.8972       9 -84.5105      10 -85.7144
      11 -85.0854      12 -85.1010      13 -84.8168      14 -85.0949      15 -84.5100
      16 -84.8144      17 -84.8221      18 -85.1007      19 -84.5112      20 -85.7115
      21 -85.0953      22 -85.1050      23 -85.7263      24 -85.0945      25 -84.5101
      26 -84.8303      27 -85.7170      28 -85.1014
```

| Site | Energy at the core (eV) | Below the element's mean (eV) | Madelung potential of the Bader charges (V) | Of the nominal charges (V) |
| --- | --- | --- | --- | --- |
| Mg1 | -44.446 | -0.02 | -9.30 | -11.90 |
| Mg2 | -44.477 | +0.02 | -9.52 | -12.26 |
| Mg3 | -44.463 | 0.00 | -9.41 | -12.08 |
| Mg4 | -44.458 | 0.00 | -9.41 | -12.09 |
| Al1 | -82.897 | 0.00 | -12.66 | -19.02 |
| Al2 | -82.896 | 0.00 | -12.65 | -19.00 |
| Al3 | -82.891 | 0.00 | -12.65 | -19.03 |
| Al4 | -82.897 | 0.00 | -12.63 | -19.01 |
| At1 | -84.510 | -0.54 | +5.91 | +9.38 |
| At2 | -85.714 | +0.67 | +6.51 | +10.25 |
| At3 | -85.085 | +0.04 | +7.56 | +9.14 |
| At4 | -85.101 | +0.05 | +7.54 | +9.12 |
| At5 | -84.817 | -0.23 | +3.75 | +6.12 |
| At6 | -85.095 | +0.05 | +7.61 | +9.21 |
| At7 | -84.510 | -0.54 | +5.93 | +9.41 |
| At8 | -84.814 | -0.23 | +3.71 | +6.09 |
| At9 | -84.822 | -0.23 | +3.72 | +6.10 |
| At10 | -85.101 | +0.05 | +7.65 | +9.28 |
| At11 | -84.511 | -0.54 | +5.90 | +9.37 |
| At12 | -85.712 | +0.66 | +6.51 | +10.26 |
| At13 | -85.095 | +0.05 | +7.10 | +8.46 |
| At14 | -85.105 | +0.06 | +7.10 | +8.45 |
| At15 | -85.726 | +0.68 | +6.53 | +10.27 |
| At16 | -85.094 | +0.05 | +7.01 | +8.31 |
| At17 | -84.510 | -0.54 | +5.92 | +9.40 |
| At18 | -84.830 | -0.22 | +3.72 | +6.10 |
| At19 | -85.717 | +0.67 | +6.53 | +10.26 |
| At20 | -85.101 | +0.05 | +7.07 | +8.41 |

The Madelung potentials are Ewald sums over point charges at the other nuclei. A higher one binds electrons more tightly, but it leaves out the atom's own charge and the shapes of its neighbours, so it need not follow small shifts. Their energy, E = ½ Σ qV, is -4.44 eV per atom with the Bader charges and -8.90 with the nominal ones.

## Thermal expansion and heat capacity of polymorph S3

The potential here is PET-MAD (pet-mad-s v1.6.0), an open one that learned r²SCAN and covers these elements. It has no spin–orbit coupling, and no bar covers that. At is given a mass of 209.99, and the heat and damage of radioactive decay are left out.

A harmonic crystal doesn't expand. A real one does because its frequencies change with strain, so that straining it can lower the phonons' free energy at the cost of some elastic energy. Two routes are taken. The first expands to first order about the static structure, which gives every direction. The second finds the least of the free energy over several volumes, which also gives the bulk modulus against temperature, but it keeps the static shape of the cell at each volume. Neither includes the change of frequency that the phonons' own amplitudes bring.

### Polymorph S3

The structure (P1, 28 atoms) was taken from DFT and relaxed again in PET-MAD, since phonons need a structure at rest in the forces that are used. Its volume went from 41.295 to 42.472 Å³ per atom, a change of 2.8%, and the furthest that an atom moved within the cell was 0.090 Å. The conventional cell is then a = 7.492, b = 8.735 and c = 18.675 Å, with α = 83.3°, β = 78.5° and γ = 90.1°.

The force constants come from moving each of the 28 atoms of the primitive cell by ±0.02 Å along three axes, in a supercell of 168 atoms whose shortest repeat is 19.0 Å. On a mesh of 12×10×4 wave vectors, which avoids Γ, the frequencies reach 11.29 THz and average 2.80 THz. The lowest is 0.09 THz, so none is imaginary.

The mesh's modes are spread as follows, per atom of the crystal. Each mode is divided among the elements by their shares of its kinetic energy.

| Frequency (THz) | All | Mg | Al | At |
| --- | --- | --- | --- | --- |
| 0.00 to 0.38 | 0.0318 | 0.0005 | 0.0009 | 0.0304 |
| 0.38 to 0.75 | 0.3022 | 0.0035 | 0.0068 | 0.2919 |
| 0.75 to 1.13 | 0.5156 | 0.0064 | 0.0066 | 0.5025 |
| 1.13 to 1.51 | 0.7162 | 0.0091 | 0.0116 | 0.6954 |
| 1.51 to 1.88 | 0.2912 | 0.0046 | 0.0071 | 0.2795 |
| 1.88 to 2.26 | 0.1429 | 0.0001 | 0.0000 | 0.1427 |
| 2.63 to 3.01 | 0.1220 | 0.0000 | 0.0018 | 0.1202 |
| 3.01 to 3.39 | 0.0208 | 0.0000 | 0.0002 | 0.0206 |
| 3.39 to 3.76 | 0.1452 | 0.1348 | 0.0000 | 0.0104 |
| 3.76 to 4.14 | 0.0482 | 0.0451 | 0.0000 | 0.0031 |
| 4.14 to 4.52 | 0.0512 | 0.0483 | 0.0000 | 0.0029 |
| 4.52 to 4.89 | 0.0363 | 0.0343 | 0.0001 | 0.0020 |
| 4.89 to 5.27 | 0.0381 | 0.0363 | 0.0001 | 0.0016 |
| 5.27 to 5.65 | 0.0905 | 0.0632 | 0.0219 | 0.0054 |
| 5.65 to 6.02 | 0.0588 | 0.0367 | 0.0185 | 0.0036 |
| 6.02 to 6.40 | 0.0278 | 0.0051 | 0.0203 | 0.0024 |
| 6.40 to 6.77 | 0.0259 | 0.0001 | 0.0236 | 0.0022 |
| 6.77 to 7.15 | 0.0426 | 0.0001 | 0.0396 | 0.0029 |
| 7.15 to 7.53 | 0.0068 | 0.0000 | 0.0064 | 0.0004 |
| 7.90 to 8.28 | 0.0518 | 0.0000 | 0.0470 | 0.0048 |
| 8.28 to 8.66 | 0.0911 | 0.0000 | 0.0833 | 0.0077 |
| 10.54 to 10.91 | 0.0649 | 0.0000 | 0.0602 | 0.0047 |
| 10.91 to 11.29 | 0.0780 | 0.0000 | 0.0724 | 0.0056 |

#### Heat capacity and entropy

With x = hν/kT, a mode adds k·x²eˣ/(eˣ − 1)² to the heat capacity, k[x/(eˣ − 1) − ln(1 − e⁻ˣ)] to the entropy, and hν/2 + kT ln(1 − e⁻ˣ) to the free energy. These are averaged over the mesh, and given per atom. The mean square frequency is 15.46 THz², which corresponds to a Debye temperature of (h/k)·√(5⟨ν²⟩/3) = 244 K.

| T (K) | Free energy (meV) | Energy (meV) | Entropy (k) | Cv (k) | Cv (J/(g K)) |
| --- | --- | --- | --- | --- | --- |
| 0 | 17.37 | 17.37 | 0.0000 | 0.0000 | 0.0000 |
| 30 | 16.25 | 19.25 | 1.1612 | 1.5245 | 0.0806 |
| 40 | 15.04 | 20.69 | 1.6398 | 1.7969 | 0.0950 |
| 50 | 13.44 | 22.32 | 2.0623 | 1.9876 | 0.1050 |
| 75 | 8.02 | 26.97 | 2.9326 | 2.2977 | 0.1214 |
| 100 | 0.93 | 32.14 | 3.6218 | 2.4893 | 0.1316 |
| 125 | −7.50 | 37.65 | 4.1919 | 2.6172 | 0.1383 |
| 150 | −17.07 | 43.39 | 4.6773 | 2.7055 | 0.1430 |
| 200 | −39.01 | 55.30 | 5.4721 | 2.8137 | 0.1487 |
| 250 | −64.00 | 67.57 | 6.1070 | 2.8732 | 0.1519 |
| 300 | −91.48 | 80.03 | 6.6342 | 2.9087 | 0.1537 |
| 350 | −121.06 | 92.61 | 7.0844 | 2.9314 | 0.1549 |
| 400 | −152.45 | 105.28 | 7.4769 | 2.9466 | 0.1557 |
| 450 | −185.42 | 118.00 | 7.8246 | 2.9573 | 0.1563 |
| 500 | −219.82 | 130.76 | 8.1366 | 2.9651 | 0.1567 |
| 600 | −292.34 | 156.36 | 8.6782 | 2.9754 | 0.1573 |
| 700 | −369.15 | 182.03 | 9.1374 | 2.9817 | 0.1576 |
| 800 | −449.65 | 207.74 | 9.5358 | 2.9858 | 0.1578 |
| 900 | −533.37 | 233.48 | 9.8877 | 2.9887 | 0.1580 |
| 1000 | −619.95 | 259.25 | 10.2027 | 2.9907 | 0.1581 |

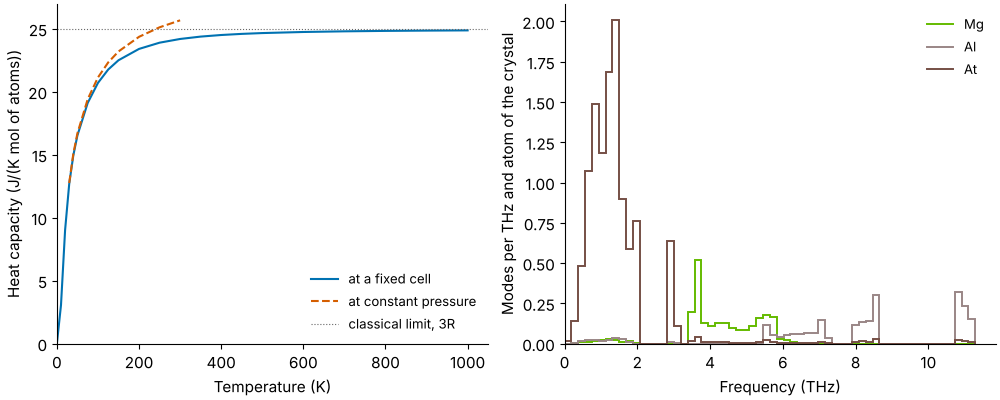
The lattice's heat capacity in S3 (left), and the density of the phonons from which it comes, divided among the elements by their shares of each mode's kinetic energy (right). The curve at constant pressure ends before the strain from warming passes 1.7% in the mean or 3% in one direction.

#### Stiffness

The cell was strained by ±0.6% in each of the six Voigt directions, with shears as engineering strains, and its atoms were relaxed each time. x, y and z are the Cartesian axes in which the conventional cell's unit vectors are a = (−1.000, −0.001, 0.001), b = (0.000, 1.000, 0.001), c = (−0.200, 0.117, −0.973). Stresses are in GPa, and positive in tension.

| Strain | xx | yy | zz | yz | xz | xy | Energy (meV/atom) | Largest shift (Å) |
| --- | --- | --- | --- | --- | --- | --- | --- | --- |
| +xx | 0.135 | 0.028 | 0.010 | 0.000 | −0.004 | −0.001 | 0.108 | 0.019 |
| −xx | −0.142 | −0.031 | −0.011 | 0.000 | 0.004 | 0.001 | 0.112 | 0.019 |
| +yy | 0.029 | 0.109 | 0.012 | 0.000 | 0.005 | −0.001 | 0.088 | 0.017 |
| −yy | −0.030 | −0.118 | −0.013 | 0.000 | −0.005 | 0.000 | 0.093 | 0.016 |
| +zz | 0.010 | 0.011 | 0.064 | 0.000 | 0.001 | 0.000 | 0.052 | 0.014 |
| −zz | −0.012 | −0.013 | −0.075 | 0.001 | −0.001 | 0.000 | 0.058 | 0.012 |
| +yz | 0.000 | 0.000 | −0.002 | 0.021 | 0.000 | 0.003 | 0.017 | 0.011 |
| −yz | 0.000 | 0.000 | −0.001 | −0.021 | 0.000 | −0.003 | 0.017 | 0.011 |
| +xz | −0.004 | 0.005 | 0.000 | 0.000 | 0.020 | 0.000 | 0.016 | 0.011 |
| −xz | 0.004 | −0.005 | −0.003 | 0.000 | −0.020 | 0.000 | 0.016 | 0.010 |
| +xy | −0.002 | −0.001 | 0.000 | 0.003 | 0.000 | 0.052 | 0.041 | 0.009 |
| −xy | 0.000 | 0.000 | 0.000 | −0.003 | 0.000 | −0.052 | 0.041 | 0.009 |

Each column of the stiffness is the difference between two such stresses over 0.012. So C₁₁ = (0.135 − (−0.142))/0.012 = 23.0 GPa. Making the matrix symmetric and giving it the relaxed structure's symmetry changes no entry by more than 0.1 GPa.

| C (GPa) | xx | yy | zz | yz | xz | xy |
| --- | --- | --- | --- | --- | --- | --- |
| xx | 23.0 | 4.9 | 1.8 | 0.0 | −0.6 | −0.1 |
| yy | 4.9 | 18.9 | 2.1 | 0.0 | 0.8 | −0.1 |
| zz | 1.8 | 2.1 | 11.5 | −0.1 | 0.2 | 0.0 |
| yz | 0.0 | 0.0 | −0.1 | 3.5 | 0.0 | 0.5 |
| xz | −0.6 | 0.8 | 0.2 | 0.0 | 3.3 | 0.0 |
| xy | −0.1 | −0.1 | 0.0 | 0.5 | 0.0 | 8.7 |

Its least eigenvalue is 3.2 GPa, so it resists every strain. Its inverse is the compliance S, and one over the sum of S's upper left nine entries is the static bulk modulus under even pressure, 7.0 GPa.

#### Grüneisen parameters

The force constants were calculated again in each of the twelve strained cells. A mode with eigenvector e and angular frequency ω then has γᵢ = −⟨e|∂D/∂εᵢ|e⟩/(2ω²) = −∂ln ω/∂εᵢ, where D is the dynamical matrix, and its volume parameter is the mean of γ along x, y and z. The optical modes at Γ are these. Modes within 0.005 THz share their mean. No separate long-range electric term is added to the phonons, so the splitting of longitudinal from transverse optical modes is missing at Γ and rough near it.

| Mode | THz | Mostly | γ xx | γ yy | γ zz | γ volume |
| --- | --- | --- | --- | --- | --- | --- |
| 4 | 0.30 | At 95% | 1.82 | 2.05 | 9.79 | 4.55 |
| 5 | 0.31 | At 95% | 1.59 | 2.19 | 10.16 | 4.65 |
| 6 | 0.47 | At 96% | 0.14 | 1.51 | 4.25 | 1.97 |
| 7 | 0.52 | At 96% | 1.03 | −0.21 | 4.53 | 1.79 |
| 8 | 0.55 | At 95% | 1.89 | 3.23 | 14.34 | 6.49 |
| 9 | 0.67 | At 99% | 0.85 | 0.33 | 3.57 | 1.58 |
| 10 | 0.67 | At 99% | 0.85 | 0.33 | 3.57 | 1.58 |
| 11 | 0.72 | At 98% | 3.62 | 1.10 | 4.31 | 3.01 |
| 12 | 0.78 | At 98% | 3.51 | 1.11 | 2.93 | 2.52 |
| 13 | 0.79 | At 97% | 0.48 | 0.68 | 5.15 | 2.10 |
| 14 | 0.81 | At 97% | 2.65 | 0.86 | 2.78 | 2.10 |
| 15 | 0.82 | At 98% | 2.65 | 0.86 | 2.78 | 2.10 |
| 16 | 0.91 | At 98% | 1.87 | 0.66 | 3.74 | 2.09 |
| 17 | 0.94 | At 99% | 4.47 | 1.07 | 0.10 | 1.88 |
| 18 | 1.00 | At 97% | 1.34 | 2.28 | 0.62 | 1.41 |
| 19 | 1.03 | At 99% | 3.20 | 2.53 | 0.58 | 2.10 |
| 20 | 1.05 | At 97% | 0.88 | 1.64 | 1.35 | 1.29 |
| 21 | 1.07 | At 95% | 0.16 | 1.91 | 1.56 | 1.21 |
| 22 | 1.08 | At 97% | 0.96 | 1.68 | 1.73 | 1.46 |
| 23 | 1.12 | At 97% | 0.88 | 1.44 | 1.46 | 1.26 |
| 24 | 1.13 | At 98% | 0.93 | 1.49 | 1.20 | 1.21 |
| 25 | 1.14 | At 98% | 1.41 | 0.81 | 0.91 | 1.04 |
| 26 | 1.14 | At 98% | 1.41 | 0.81 | 0.91 | 1.04 |
| 27 | 1.15 | At 100% | 1.42 | 0.07 | 1.12 | 0.87 |
| 28 | 1.20 | At 99% | 2.32 | 1.71 | 0.84 | 1.62 |
| 29 | 1.22 | At 95% | 1.30 | 0.86 | 1.26 | 1.14 |
| 30 | 1.23 | At 95% | 1.15 | −0.45 | 0.49 | 0.39 |
| 31 | 1.30 | At 99% | 1.56 | 0.88 | 0.16 | 0.87 |
| 32 | 1.32 | At 96% | 0.62 | 1.72 | 0.47 | 0.94 |
| 33 | 1.32 | At 96% | 0.62 | 1.72 | 0.47 | 0.94 |
| 34 | 1.36 | At 96% | 0.99 | 1.12 | 0.80 | 0.97 |
| 35 | 1.37 | At 97% | 0.99 | 1.12 | 0.80 | 0.97 |
| 36 | 1.40 | At 97% | 1.61 | 1.41 | 0.87 | 1.30 |
| 37 | 1.40 | At 100% | 1.61 | 1.41 | 0.87 | 1.30 |
| 38 | 1.40 | At 98% | 1.61 | 1.41 | 0.87 | 1.30 |
| 39 | 1.42 | At 97% | 0.64 | 1.49 | 0.73 | 0.95 |
| 40 | 1.42 | At 97% | 0.64 | 1.49 | 0.73 | 0.95 |
| 41 | 1.48 | At 99% | 1.59 | 0.49 | 1.80 | 1.29 |
| 42 | 1.50 | At 98% | 1.64 | 1.33 | 0.35 | 1.11 |
| 43 | 1.51 | At 98% | 1.67 | 1.34 | 0.42 | 1.14 |
| 44 | 1.55 | At 93% | 0.41 | 0.49 | 0.13 | 0.34 |
| 45 | 1.58 | At 94% | 0.30 | 1.11 | 0.32 | 0.58 |
| 46 | 1.60 | At 93% | 0.01 | 1.14 | 0.60 | 0.58 |
| 47 | 1.60 | At 93% | 0.01 | 1.14 | 0.60 | 0.58 |
| 48 | 1.62 | At 99% | 1.97 | 0.04 | 0.44 | 0.82 |
| 49 | 1.62 | At 99% | 1.97 | 0.04 | 0.44 | 0.82 |
| 50 | 1.71 | At 93% | 0.55 | 0.39 | 0.58 | 0.51 |
| 51 | 1.77 | At 95% | 1.08 | 0.28 | 0.09 | 0.48 |
| 52 | 1.78 | At 95% | 1.10 | 0.28 | 0.08 | 0.49 |
| 53 | 1.93 | At 100% | 0.09 | 1.69 | 0.49 | 0.76 |
| 54 | 1.93 | At 100% | 0.09 | 1.69 | 0.49 | 0.76 |
| 55 | 2.03 | At 100% | 0.50 | 0.54 | 1.10 | 0.71 |
| 56 | 2.06 | At 100% | 1.63 | 0.68 | 0.27 | 0.86 |
| 57 | 2.89 | At 98% | 0.66 | 0.47 | 0.28 | 0.47 |
| 58 | 2.90 | At 98% | 0.59 | 0.44 | 0.26 | 0.43 |
| 59 | 3.01 | At 99% | 0.63 | 0.27 | 0.18 | 0.36 |
| 60 | 3.02 | At 99% | 0.59 | 0.25 | 0.19 | 0.34 |
| 61 | 3.49 | Mg 92% | 0.23 | 4.73 | 0.33 | 1.76 |
| 62 | 3.51 | Mg 92% | 0.30 | 4.81 | 0.08 | 1.73 |
| 63 | 3.66 | Mg 93% | 0.70 | 3.56 | 0.63 | 1.63 |
| 64 | 3.69 | Mg 92% | 2.06 | 2.17 | 0.50 | 1.58 |
| 65 | 3.75 | Mg 92% | 2.92 | 1.37 | 0.58 | 1.62 |
| 66 | 3.77 | Mg 94% | 2.51 | 0.56 | 0.56 | 1.21 |
| 67 | 4.49 | Mg 95% | 4.33 | −1.39 | 0.39 | 1.11 |
| 68 | 4.50 | Mg 95% | 4.31 | −1.39 | 0.39 | 1.11 |
| 69 | 5.04 | Mg 96% | 0.09 | 2.20 | 0.30 | 0.86 |
| 70 | 5.04 | Mg 96% | 0.08 | 2.19 | 0.30 | 0.86 |
| 71 | 5.47 | Al 89% | 1.20 | 0.65 | 0.24 | 0.70 |
| 72 | 5.48 | Al 88% | 1.15 | 0.68 | 0.32 | 0.72 |
| 73 | 5.83 | Mg 97% | 0.56 | 1.18 | 0.24 | 0.66 |
| 74 | 6.31 | Mg 94% | 1.33 | 1.13 | −0.15 | 0.77 |
| 75 | 7.16 | Al 94% | 0.67 | 0.47 | 0.20 | 0.45 |
| 76 | 7.23 | Al 94% | 0.65 | 0.47 | 0.21 | 0.44 |
| 77 | 7.91 | Al 90% | 0.69 | 0.16 | 0.37 | 0.41 |
| 78 | 7.94 | Al 90% | 0.62 | 0.13 | 0.34 | 0.36 |
| 79 | 8.49 | Al 91% | 0.70 | 0.10 | 0.38 | 0.39 |
| 80 | 8.61 | Al 92% | 0.67 | 0.11 | 0.40 | 0.40 |
| 81 | 10.77 | Al 93% | 0.17 | 0.16 | 0.17 | 0.16 |
| 82 | 10.81 | Al 93% | 0.05 | 0.16 | 0.19 | 0.14 |
| 83 | 11.17 | Al 93% | 0.31 | 0.19 | 0.19 | 0.23 |
| 84 | 11.29 | Al 93% | 0.23 | 0.19 | 0.04 | 0.15 |

Over the whole mesh, with the branches numbered by frequency at each wave vector:

| Branch | Range (THz) | Mean γ | Its standard deviation | Heat capacity at 300 K (k) | Mostly |
| --- | --- | --- | --- | --- | --- |
| 1 | 0.09 to 0.56 | 3.20 | 0.68 | 0.987 | At 96% |
| 2 | 0.11 to 0.58 | 3.01 | 0.53 | 1.000 | At 96% |
| 3 | 0.15 to 0.63 | 3.47 | 0.67 | 0.999 | At 96% |
| 4 | 0.26 to 0.65 | 3.16 | 0.62 | 0.999 | At 96% |
| 5 | 0.29 to 0.68 | 3.04 | 0.57 | 0.999 | At 96% |
| 6 | 0.42 to 0.70 | 2.95 | 0.64 | 0.999 | At 96% |
| 7 | 0.50 to 0.74 | 2.75 | 0.34 | 0.999 | At 97% |
| 8 | 0.54 to 0.76 | 2.84 | 0.44 | 0.999 | At 97% |
| 9 | 0.66 to 0.79 | 2.32 | 0.36 | 0.999 | At 97% |
| 10 | 0.67 to 0.85 | 2.07 | 0.37 | 0.999 | At 98% |
| 11 | 0.71 to 0.86 | 2.05 | 0.32 | 0.999 | At 98% |
| 12 | 0.75 to 0.87 | 2.02 | 0.31 | 0.999 | At 98% |
| 13 | 0.78 to 0.90 | 2.01 | 0.25 | 0.999 | At 98% |
| 14 | 0.81 to 0.91 | 2.01 | 0.26 | 0.998 | At 98% |
| 15 | 0.82 to 0.92 | 2.01 | 0.23 | 0.998 | At 98% |
| 16 | 0.85 to 0.94 | 2.03 | 0.26 | 0.998 | At 98% |
| 17 | 0.87 to 0.96 | 1.92 | 0.26 | 0.998 | At 98% |
| 18 | 0.88 to 0.99 | 1.94 | 0.26 | 0.998 | At 98% |
| 19 | 0.93 to 1.03 | 1.74 | 0.19 | 0.998 | At 98% |
| 20 | 0.95 to 1.05 | 1.61 | 0.14 | 0.998 | At 97% |
| 21 | 0.99 to 1.08 | 1.54 | 0.18 | 0.998 | At 97% |
| 22 | 1.02 to 1.11 | 1.39 | 0.21 | 0.998 | At 97% |
| 23 | 1.05 to 1.13 | 1.28 | 0.19 | 0.997 | At 96% |
| 24 | 1.09 to 1.16 | 1.21 | 0.23 | 0.997 | At 97% |
| 25 | 1.11 to 1.20 | 1.14 | 0.17 | 0.997 | At 97% |
| 26 | 1.12 to 1.22 | 1.11 | 0.20 | 0.997 | At 97% |
| 27 | 1.16 to 1.24 | 1.11 | 0.22 | 0.997 | At 97% |
| 28 | 1.17 to 1.26 | 1.12 | 0.23 | 0.997 | At 97% |
| 29 | 1.20 to 1.27 | 1.07 | 0.27 | 0.997 | At 97% |
| 30 | 1.21 to 1.29 | 1.01 | 0.27 | 0.997 | At 97% |
| 31 | 1.23 to 1.31 | 0.89 | 0.23 | 0.997 | At 97% |
| 32 | 1.24 to 1.33 | 0.96 | 0.24 | 0.996 | At 97% |
| 33 | 1.24 to 1.35 | 1.03 | 0.20 | 0.996 | At 97% |
| 34 | 1.26 to 1.37 | 0.98 | 0.17 | 0.996 | At 97% |
| 35 | 1.27 to 1.38 | 0.91 | 0.20 | 0.996 | At 97% |
| 36 | 1.29 to 1.39 | 0.89 | 0.18 | 0.996 | At 97% |
| 37 | 1.30 to 1.40 | 0.91 | 0.16 | 0.996 | At 97% |
| 38 | 1.35 to 1.42 | 0.92 | 0.16 | 0.996 | At 97% |
| 39 | 1.35 to 1.43 | 0.96 | 0.18 | 0.996 | At 97% |
| 40 | 1.39 to 1.45 | 0.97 | 0.20 | 0.996 | At 97% |
| 41 | 1.41 to 1.48 | 0.99 | 0.16 | 0.996 | At 97% |
| 42 | 1.42 to 1.50 | 1.02 | 0.14 | 0.996 | At 97% |
| 43 | 1.44 to 1.57 | 1.06 | 0.19 | 0.995 | At 98% |
| 44 | 1.45 to 1.59 | 1.01 | 0.23 | 0.995 | At 98% |
| 45 | 1.49 to 1.60 | 0.69 | 0.29 | 0.995 | At 96% |
| 46 | 1.57 to 1.61 | 0.52 | 0.11 | 0.995 | At 95% |
| 47 | 1.59 to 1.67 | 0.63 | 0.17 | 0.994 | At 96% |
| 48 | 1.62 to 1.72 | 0.62 | 0.17 | 0.994 | At 96% |
| 49 | 1.62 to 1.73 | 0.69 | 0.13 | 0.994 | At 96% |
| 50 | 1.66 to 1.75 | 0.68 | 0.15 | 0.994 | At 96% |
| 51 | 1.68 to 1.77 | 0.57 | 0.12 | 0.994 | At 96% |
| 52 | 1.72 to 1.79 | 0.66 | 0.15 | 0.993 | At 97% |
| 53 | 1.90 to 1.97 | 0.71 | 0.08 | 0.992 | At 100% |
| 54 | 1.93 to 1.98 | 0.67 | 0.07 | 0.992 | At 100% |
| 55 | 1.95 to 2.03 | 0.74 | 0.06 | 0.992 | At 100% |
| 56 | 1.97 to 2.05 | 0.77 | 0.07 | 0.992 | At 100% |
| 57 | 2.89 to 2.93 | 0.43 | 0.03 | 0.982 | At 98% |
| 58 | 2.90 to 2.95 | 0.40 | 0.02 | 0.982 | At 98% |
| 59 | 2.95 to 3.02 | 0.36 | 0.02 | 0.981 | At 99% |
| 60 | 2.97 to 3.02 | 0.35 | 0.02 | 0.981 | At 99% |
| 61 | 3.49 to 3.63 | 1.69 | 0.06 | 0.974 | Mg 93% |
| 62 | 3.51 to 3.68 | 1.68 | 0.12 | 0.973 | Mg 93% |
| 63 | 3.66 to 3.72 | 1.62 | 0.07 | 0.971 | Mg 93% |
| 64 | 3.68 to 3.78 | 1.46 | 0.12 | 0.971 | Mg 93% |
| 65 | 3.71 to 4.28 | 1.43 | 0.16 | 0.967 | Mg 93% |
| 66 | 3.73 to 4.54 | 1.26 | 0.19 | 0.965 | Mg 94% |
| 67 | 4.09 to 4.89 | 1.14 | 0.17 | 0.959 | Mg 94% |
| 68 | 4.32 to 5.10 | 0.91 | 0.16 | 0.954 | Mg 94% |
| 69 | 4.78 to 5.60 | 0.82 | 0.08 | 0.945 | Mg 95% |
| 70 | 5.11 to 5.64 | 0.74 | 0.06 | 0.941 | Mg 96% |
| 71 | 5.25 to 5.79 | 0.72 | 0.04 | 0.937 | Mg 76% |
| 72 | 5.45 to 5.87 | 0.68 | 0.04 | 0.934 | Mg 63% |
| 73 | 5.48 to 6.37 | 0.60 | 0.07 | 0.928 | Al 72% |
| 74 | 5.49 to 6.46 | 0.63 | 0.13 | 0.925 | Al 57% |
| 75 | 6.54 to 7.15 | 0.45 | 0.01 | 0.905 | Al 93% |
| 76 | 6.56 to 7.22 | 0.44 | 0.01 | 0.903 | Al 93% |
| 77 | 7.92 to 8.36 | 0.42 | 0.01 | 0.870 | Al 91% |
| 78 | 7.95 to 8.40 | 0.39 | 0.02 | 0.868 | Al 91% |
| 79 | 8.41 to 8.53 | 0.42 | 0.02 | 0.860 | Al 91% |
| 80 | 8.47 to 8.61 | 0.42 | 0.03 | 0.858 | Al 92% |
| 81 | 10.77 to 10.87 | 0.15 | 0.02 | 0.783 | Al 93% |
| 82 | 10.81 to 10.94 | 0.15 | 0.01 | 0.782 | Al 93% |
| 83 | 10.97 to 11.16 | 0.20 | 0.01 | 0.776 | Al 93% |
| 84 | 11.02 to 11.29 | 0.15 | 0.02 | 0.773 | Al 93% |

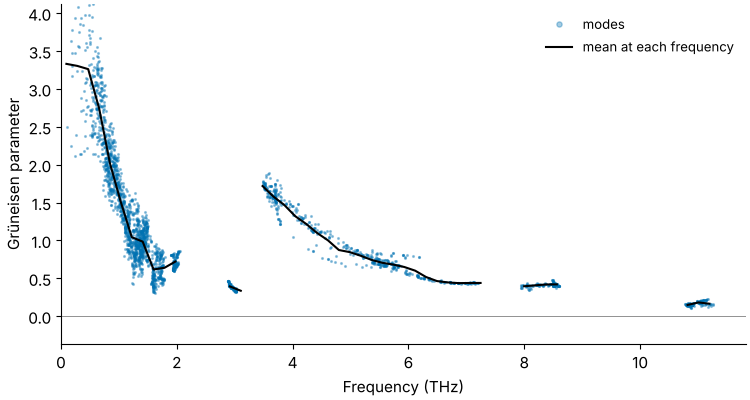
The volume Grüneisen parameters of 2,500 modes of S3 picked at random from the mesh, of which 13 lie outside the plot. A positive one softens as the crystal swells. Modes with a negative one hold 0.0% of the heat capacity at 300 K.

#### Expansion to first order

Warming at a fixed cell builds up a thermal pressure, positive in compression, whose slope with temperature is Σ c·γᵢ/V over the modes, where c is a mode's heat capacity. Letting the cell yield turns that into α = S·Σ c·γ/V. At 300 K, Cv = 2.9087 k per atom and V = 42.472 Å³ per atom, so Cv/V = 0.9455 MPa/K.

| Direction | γ, weighted by heat capacity | Thermal pressure's slope (MPa/K) | α (10⁻⁶/K) |
| --- | --- | --- | --- |
| xx | 1.280 | 1.210 | 34.67 |
| yy | 1.280 | 1.211 | 48.35 |
| zz | 1.138 | 1.076 | 80.33 |
| yz | −0.003 | −0.003 | 1.35 |
| xz | −0.129 | −0.122 | −48.42 |
| xy | 0.005 | 0.004 | 1.39 |

The first three add up to a volume coefficient of 163.4×10⁻⁶/K, and the shears are engineering strains. The tensor's principal values are 24.2, 48.4, 90.8×10⁻⁶/K. Zero-point motion alone swells the static cell by 0.64% in volume. The heat capacity at constant pressure adds T·V·α·C·α, which is 0.1780 k per atom at 300 K.

| T (K) | γ = αBV/Cv | α along a (10⁻⁶/K) | along b | along c | α volume | Volume over the static one (%) | Cp (J/(K mol of atoms)) |
| --- | --- | --- | --- | --- | --- | --- | --- |
| 30 | 1.619 | 19.16 | 30.06 | 55.63 | 114.27 | 0.827 | 12.748 |
| 40 | 1.524 | 22.32 | 34.49 | 59.81 | 126.83 | 0.948 | 15.059 |
| 50 | 1.466 | 24.61 | 37.59 | 62.10 | 134.95 | 1.079 | 16.694 |
| 75 | 1.379 | 28.41 | 42.24 | 64.86 | 146.66 | 1.433 | 19.402 |
| 100 | 1.326 | 30.63 | 44.63 | 66.14 | 152.80 | 1.808 | 21.128 |
| 125 | 1.291 | 32.01 | 45.96 | 66.90 | 156.40 | 2.195 | 22.325 |
| 150 | 1.267 | 32.89 | 46.77 | 67.39 | 158.68 | 2.589 | 23.192 |
| 200 | 1.238 | 33.91 | 47.66 | 67.97 | 161.26 | 3.390 | 24.356 |
| 250 | 1.222 | 34.43 | 48.10 | 68.28 | 162.59 | 4.200 | 25.111 |
| 300 | 1.213 | 34.74 | 48.35 | 68.46 | 163.35 | 5.015 | 25.664 |

Under 30 K the mesh is too coarse for the few modes that count. By 350 K the strain from warming has passed 1.7% in the mean or 3% in one direction, and a theory of first order gives no value.

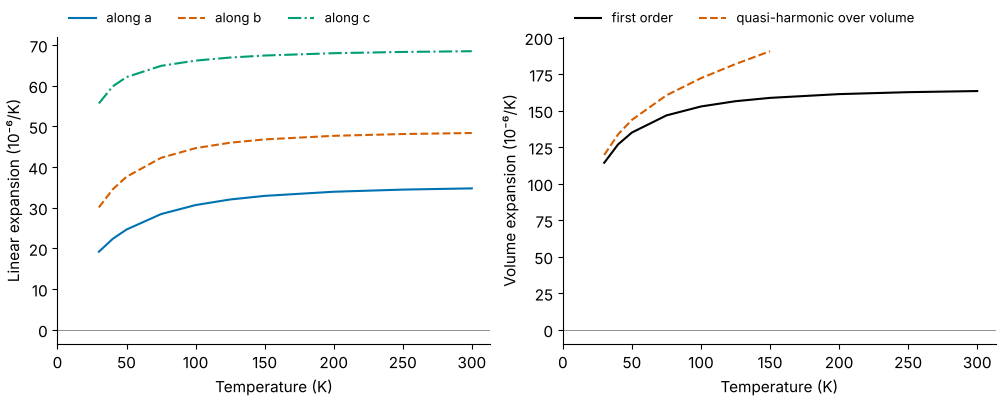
The coefficients of thermal expansion of S3, along the conventional cell's axes to first order (left) and of its volume (right). The first-order curves end before the strain from warming passes 1.7% in the mean or 3% in one direction. The quasi-harmonic curve ends where its least free energy leaves the volumes in the fit, or at 1,000 K.

#### The quasi-harmonic approximation over volume

At each of these volumes the cell's shape and the atoms were relaxed in the static potential, and the phonons were calculated again. Energies are in meV per atom, the static one being measured from the static minimum.

| Change (%) | Volume (Å³/atom) | Static energy | Static pressure (GPa) | Lowest mode (THz) | Mean (THz) | Phonons' free energy at 0 K | 300 K | 600 K | 900 K | In the fit |
| --- | --- | --- | --- | --- | --- | --- | --- | --- | --- | --- |
| −3.5 | 40.986 | 1.32 | 0.305 | 0.10 | 2.878 | 17.85 | −88.10 | −285.67 | −523.38 | yes |
| −2.0 | 41.623 | 0.41 | 0.159 | 0.10 | 2.842 | 17.63 | −89.58 | −288.58 | −527.75 | yes |
| −1.0 | 42.047 | 0.10 | 0.075 | 0.09 | 2.821 | 17.50 | −90.53 | −290.46 | −530.55 | yes |
| 0.0 | 42.472 | 0.00 | 0.000 | 0.09 | 2.801 | 17.37 | −91.48 | −292.34 | −533.37 | yes |
| 1.0 | 42.897 | 0.09 | −0.066 | 0.08 | 2.782 | 17.26 | −92.40 | −294.17 | −536.11 | yes |
| 2.0 | 43.322 | 0.34 | −0.121 | 0.08 | 2.766 | 17.16 | −93.24 | −295.82 | −538.56 | yes |
| 3.5 | 43.959 | 0.95 | −0.176 | 0.06 | 2.746 | 17.03 | −94.46 | −298.23 | −542.16 | yes |
| 5.0 | 44.596 | 1.73 | −0.215 | 0.06 | 2.739 | 16.99 | −94.87 | −299.05 | −543.39 | no |
| 7.0 | 45.445 | 3.05 | −0.286 | 0.07 | 2.728 | 16.93 | −95.04 | −299.39 | −543.90 | no |
| 9.5 | 46.507 | 5.19 | −0.352 | 0.06 | 2.709 | 16.81 | −95.98 | −301.24 | −546.67 | no |

Modes that are imaginary or under 0.1 THz are left out of the sums, and take their entropy with them. So the fit uses the longest run of volumes round the static one in which a real lowest mode keeps a third of its frequency, the share that is left out changes by under 0.05%, the cell relaxed, and the results lie on smooth curves.

The static energy is fitted by a third-order Birch–Murnaghan curve, which gives the calculated pressures within 0.01 GPa, and the phonons' free energy by a parabola, which misses it at 300 K by at most 0.031 meV per atom. Their sum F is least at the equilibrium volume. There B = V·∂²F/∂V², α = (∂s/∂V)/B with s the entropy, and Cp = Cv + T·V·B·α².

| T (K) | Volume (Å³/atom) | B (GPa) | α volume (10⁻⁶/K) | The same to first order | Cp (J/(K mol of atoms)) |
| --- | --- | --- | --- | --- | --- |
| 0 | 42.7390 | 6.7 | 0.0 | 0.0 | 0.000 |
| 50 | 42.9382 | 6.3 | 143.6 | 134.9 | 16.755 |
| 75 | 43.1025 | 6.0 | 160.4 | 146.7 | 19.465 |
| 100 | 43.2823 | 5.8 | 172.2 | 152.8 | 21.195 |
| 125 | 43.4748 | 5.5 | 181.8 | 156.4 | 22.400 |
| 150 | 43.6777 | 5.2 | 190.6 | 158.7 | 23.281 |

By 200 K the least free energy has left the volumes in the fit, and no value is given.

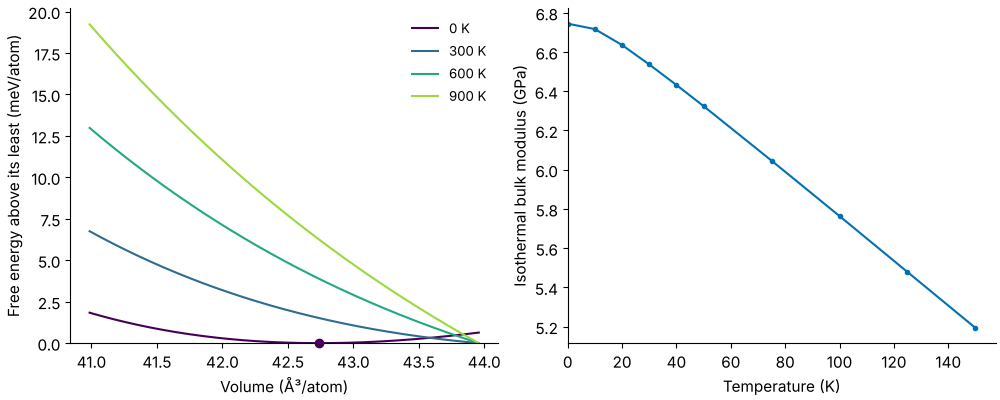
The fitted quasi-harmonic free energy of S3 against volume, each curve measured from its own lowest value, with a dot on each minimum that lies inside the range (left). The bulk modulus is the curvature at the minimum (right).

#### Error bars

The first-order calculation was repeated with a supercell of 112 atoms, a mesh of 8×8×4 and strains of ±1.0%. Its lowest mode is 0.10 THz. At 300 K the two runs give the following.

| Run | α along a (10⁻⁶/K) | along b | along c | α volume | γ = αBV/Cv | Static B (GPa) | Cp (J/(K mol of atoms)) | Entropy (J/(K mol of atoms)) |
| --- | --- | --- | --- | --- | --- | --- | --- | --- |
| Main | 34.74 | 48.35 | 68.46 | 163.35 | 1.21 | 7.02 | 25.66 | 55.16 |
| Repeated | 34.96 | 48.78 | 66.59 | 161.84 | 1.20 | 7.03 | 25.64 | 55.19 |

The route over volume ends at 150 K, so the two theories' difference there is carried to 300 K in proportion to the temperature.

| Value | Source | Arithmetic | Change |
| --- | --- | --- | --- |
| Volume expansion, first order (10⁻⁶/K) | supercell, mesh and strain | 161.84 − 163.35 | −1.51 |
| Volume expansion, first order (10⁻⁶/K) | the two theories | (190.63 − 158.68) × 300/150 | 63.90 |
| Grüneisen parameter, αBV/Cv | supercell, mesh and strain | 1.20 − 1.21 | −0.01 |
| Grüneisen parameter, αBV/Cv | the two theories | 63.90 × 0.0074, which is BV/Cv in 10⁶ K | 0.47 |
| Cp (J/(K mol of atoms)) | supercell, mesh and strain | 25.64 − 25.66 | −0.02 |
| Cp (J/(K mol of atoms)) | the expansion's bar | 2 × 63.92/163.35 × 1.48, which is Cp − Cv | 1.16 |
| Vibrational entropy (J/(K mol of atoms)) | supercell, mesh and strain | 55.19 − 55.16 | 0.03 |
| Static bulk modulus (GPa) | supercell, mesh and strain | 7.03 − 7.02 | 0.01 |

A value's bar is the root of the sum of the squares of its changes, and at least one in the last place that is printed.

### The polymorph's values

| At 300 K | Value | Error bar | The bar covers |
| --- | --- | --- | --- |
| Volume expansion, first order (10⁻⁶/K) | 163.4 | ±63.9 | supercell, mesh and strain; the two theories |
| Grüneisen parameter, αBV/Cv | 1.21 | ±0.47 | supercell, mesh and strain; the two theories |
| Cp (J/(K mol of atoms)) | 25.66 | ±1.16 | supercell, mesh and strain; the expansion's bar |
| Vibrational entropy (J/(K mol of atoms)) | 55.16 | ±0.03 | supercell, mesh and strain |
| Static bulk modulus (GPa) | 7.0 | ±0.1 | supercell, mesh and strain |
| Cp (J/(g K)) | 0.163 | ±0.007 | supercell, mesh and strain; the expansion's bar |
| Debye temperature of the hot limit, from the mean square frequency (K) | 244 | not calculated | nothing |

The linear expansion of S3 at 300 K, to first order and in 10⁻⁶/K, is:

| Run | Along a | Along b | Along c | Least principal value | Middle | Greatest |
| --- | --- | --- | --- | --- | --- | --- |
| Main | 34.7 | 48.3 | 68.5 | 24.2 | 48.4 | 90.8 |
| Repeated with other settings | 35.0 | 48.8 | 66.6 | 24.2 | 48.8 | 88.8 |

As a test, six supercells were drawn from the harmonic phonons' own distribution of displacements, with zero-point motion. This is the rms force that the harmonic constants miss in them, as a share of the whole, at the first of 100, 300 and 600 K where it passes 40%. A large share need not shift an element's mean frequency much.

| T (K) | All atoms of S3 | Mg | Al | At |
| --- | --- | --- | --- | --- |
| 300 | 38% | 50% | 32% | 38% |
| 600 | 51% | 64% | 42% | 52% |

No bar covers anharmonicity beyond the quasi-harmonic level or the functional's error. In S3 51% of the rms force at 600 K isn't harmonic, so its values at that temperature and above are rough. For Mg in S3 50% of the rms force isn't harmonic at 300 K, so that element's motion is rough from there. No separate long-range electric term is added to the phonons, so the splitting of longitudinal from transverse optical modes is missing at Γ and rough near it. Values above room temperature assume that the phase survives.

## Thermal conductivity of the lattice of polymorph S3

The potential here is PET-MAD (pet-mad-s v1.6.0), an open one that learned r²SCAN and covers these elements. It has no spin–orbit coupling, and no bar covers that. At is given a mass of 209.99, and the heat and damage of radioactive decay are left out.

Phonons carry heat in two ways. Each mode travels as a particle until it is scattered, which gives κ = Σ c·v·v·τ/V from its heat capacity c, group velocity v and lifetime τ. Where branches lie closer together than their widths, heat also passes between them like a wave. That second part, the coherence, comes from the terms of the Green–Kubo formula that join two different branches at one wave vector, each weighted by a Lorentzian of their difference in frequency with the sum of their widths. It is negligible in simple crystals, but its share grows with temperature, and it can dominate in large or soft cells. Both need the modes' widths, and so the cubic part of the energy.

### Polymorph S3

The structure (28 atoms in the primitive cell) is at rest in the potential, and its harmonic constants come from a supercell of 168 atoms.

#### How anharmonic it is

Six supercells were drawn at each temperature from the harmonic phonons' own distribution of displacements, with zero-point motion and without modes under 0.3 THz. The measure is the rms of the force that the harmonic constants miss, over the rms of the whole force. Perturbation theory is taken here to be rough where that passes 0.4.

| T (K) | All atoms | Mg | Al | At |
| --- | --- | --- | --- | --- |
| 100 | 0.227 | 0.355 | 0.193 | 0.228 |
| 300 | 0.384 | 0.504 | 0.322 | 0.384 |
| 600 | 0.512 | 0.639 | 0.417 | 0.516 |

#### Third-order force constants

Each atom of the primitive cell was moved by ±0.03 Å along each axis, together with each atom within 6.73 Å of it, in a supercell of 112 atoms. That took 27,216 supercells. From the force F on a third atom, Φ = −[F(+,+) − F(+,−) − F(−,+) + F(−,−)]/(4h²), where h is the step. The constants were kept for the 9,904 ordered sets of three atoms, the first in the primitive cell, that all lie within that range of one another. They should not depend on the order of the three, and averaging over the orders changed them by 0.98%. They should also sum to zero over any one atom, since moving the whole crystal costs nothing. The cut-off breaks that rule slightly, and restoring it changed them by 1.23%.

#### Widths

A mode decays into two others, or merges with one, at a rate given by the golden rule, and its width is that rate over 2π. The sum runs over a mesh of 168 wave vectors, of which 85 are distinct, with tetrahedra for the conservation of energy. Natural isotopes add a width that doesn't depend on temperature. Widths here are full widths in THz, and a lifetime is τ = 1/(2π × width). These are the optical modes at Γ. The rule fails for a mode that is wider than its frequency, and overstates the isotopes' width in a flat branch. No separate long-range electric term is added to the phonons, so the splitting of longitudinal from transverse optical modes is missing at Γ and rough near it.

| Mode | THz | Width at 100 K | 300 K | 600 K | From isotopes | Lifetime at 300 K (ps) |
| --- | --- | --- | --- | --- | --- | --- |
| 4 | 0.30 | 0.0058 | 0.0177 | 0.0354 | 0.0000 | 9.01 |
| 5 | 0.31 | 0.0056 | 0.0169 | 0.0339 | 0.0000 | 9.41 |
| 6 | 0.47 | 0.0088 | 0.0269 | 0.0540 | 0.0000 | 5.91 |
| 7 | 0.52 | 0.0069 | 0.0213 | 0.0428 | 0.0000 | 7.46 |
| 8 | 0.55 | 0.0173 | 0.0526 | 0.1054 | 0.0000 | 3.02 |
| 9 | 0.67 | 0.0084 | 0.0255 | 0.0511 | 0.0000 | 6.24 |
| 10 | 0.67 | 0.0098 | 0.0298 | 0.0597 | 0.0000 | 5.34 |
| 11 | 0.72 | 0.0114 | 0.0349 | 0.0699 | 0.0000 | 4.56 |
| 12 | 0.78 | 0.0101 | 0.0308 | 0.0616 | 0.0000 | 5.17 |
| 13 | 0.79 | 0.0075 | 0.0231 | 0.0464 | 0.0000 | 6.88 |
| 14 | 0.81 | 0.0088 | 0.0269 | 0.0540 | 0.0000 | 5.91 |
| 15 | 0.82 | 0.0087 | 0.0267 | 0.0535 | 0.0000 | 5.96 |
| 16 | 0.91 | 0.0115 | 0.0349 | 0.0699 | 0.0000 | 4.56 |
| 17 | 0.94 | 0.0083 | 0.0252 | 0.0504 | 0.0000 | 6.32 |
| 18 | 1.00 | 0.0068 | 0.0210 | 0.0420 | 0.0000 | 7.59 |
| 19 | 1.03 | 0.0078 | 0.0239 | 0.0479 | 0.0000 | 6.66 |
| 20 | 1.05 | 0.0095 | 0.0313 | 0.0632 | 0.0000 | 5.09 |
| 21 | 1.07 | 0.0105 | 0.0370 | 0.0754 | 0.0000 | 4.30 |
| 22 | 1.08 | 0.0104 | 0.0337 | 0.0680 | 0.0000 | 4.72 |
| 23 | 1.12 | 0.0090 | 0.0280 | 0.0563 | 0.0000 | 5.68 |
| 24 | 1.13 | 0.0142 | 0.0492 | 0.1000 | 0.0000 | 3.23 |
| 25 | 1.14 | 0.0153 | 0.0525 | 0.1064 | 0.0000 | 3.03 |
| 26 | 1.14 | 0.0104 | 0.0338 | 0.0683 | 0.0000 | 4.70 |
| 27 | 1.15 | 0.0197 | 0.0708 | 0.1443 | 0.0000 | 2.25 |
| 28 | 1.20 | 0.0149 | 0.0524 | 0.1067 | 0.0000 | 3.03 |
| 29 | 1.22 | 0.0076 | 0.0234 | 0.0470 | 0.0000 | 6.79 |
| 30 | 1.23 | 0.0049 | 0.0155 | 0.0312 | 0.0000 | 10.3 |
| 31 | 1.30 | 0.0077 | 0.0233 | 0.0466 | 0.0000 | 6.84 |
| 32 | 1.32 | 0.0234 | 0.0708 | 0.1419 | 0.0000 | 2.25 |
| 33 | 1.32 | 0.0235 | 0.0711 | 0.1424 | 0.0000 | 2.24 |
| 34 | 1.36 | 0.0156 | 0.0525 | 0.1064 | 0.0000 | 3.03 |
| 35 | 1.37 | 0.0191 | 0.0646 | 0.1310 | 0.0000 | 2.46 |
| 36 | 1.40 | 0.0156 | 0.0519 | 0.1050 | 0.0000 | 3.07 |
| 37 | 1.40 | 0.0131 | 0.0474 | 0.0967 | 0.0000 | 3.36 |
| 38 | 1.40 | 0.0193 | 0.0635 | 0.1284 | 0.0000 | 2.51 |
| 39 | 1.42 | 0.0209 | 0.0651 | 0.1308 | 0.0000 | 2.44 |
| 40 | 1.42 | 0.0232 | 0.0724 | 0.1455 | 0.0000 | 2.20 |
| 41 | 1.48 | 0.0193 | 0.0606 | 0.1218 | 0.0000 | 2.63 |
| 42 | 1.50 | 0.0322 | 0.0966 | 0.1933 | 0.0000 | 1.65 |
| 43 | 1.51 | 0.0308 | 0.0926 | 0.1854 | 0.0000 | 1.72 |
| 44 | 1.55 | 0.0170 | 0.0526 | 0.1057 | 0.0000 | 3.02 |
| 45 | 1.58 | 0.0222 | 0.0676 | 0.1355 | 0.0000 | 2.35 |
| 46 | 1.60 | 0.0087 | 0.0275 | 0.0553 | 0.0000 | 5.79 |
| 47 | 1.60 | 0.0082 | 0.0263 | 0.0529 | 0.0000 | 6.06 |
| 48 | 1.62 | 0.0166 | 0.0614 | 0.1254 | 0.0000 | 2.59 |
| 49 | 1.62 | 0.0145 | 0.0536 | 0.1096 | 0.0000 | 2.97 |
| 50 | 1.71 | 0.0160 | 0.0493 | 0.0989 | 0.0000 | 3.23 |
| 51 | 1.77 | 0.0159 | 0.0482 | 0.0965 | 0.0000 | 3.30 |
| 52 | 1.78 | 0.0164 | 0.0493 | 0.0986 | 0.0000 | 3.23 |
| 53 | 1.93 | 0.0388 | 0.1329 | 0.2697 | 0.0000 | 1.20 |
| 54 | 1.93 | 0.0404 | 0.1389 | 0.2819 | 0.0000 | 1.15 |
| 55 | 2.03 | 0.0146 | 0.0436 | 0.0872 | 0.0000 | 3.65 |
| 56 | 2.06 | 0.0410 | 0.1381 | 0.2797 | 0.0000 | 1.15 |
| 57 | 2.89 | 0.0276 | 0.0830 | 0.1662 | 0.0000 | 1.92 |
| 58 | 2.90 | 0.0421 | 0.1250 | 0.2499 | 0.0000 | 1.27 |
| 59 | 3.01 | 0.0124 | 0.0368 | 0.0737 | 0.0000 | 4.32 |
| 60 | 3.02 | 0.0126 | 0.0375 | 0.0751 | 0.0000 | 4.24 |
| 61 | 3.49 | 0.2165 | 0.7035 | 1.4185 | 0.0000 | 0.226 |
| 62 | 3.51 | 0.2004 | 0.6537 | 1.3185 | 0.0122 | 0.239 |
| 63 | 3.66 | 0.2680 | 0.8592 | 1.7304 | 0.0016 | 0.185 |
| 64 | 3.69 | 0.2285 | 0.7479 | 1.5093 | 0.0460 | 0.200 |
| 65 | 3.75 | 0.2412 | 0.7993 | 1.6148 | 0.0175 | 0.195 |
| 66 | 3.77 | 0.1968 | 0.6467 | 1.3054 | 0.0147 | 0.241 |
| 67 | 4.49 | 0.4486 | 1.3582 | 2.7199 | 0.0092 | 0.116 |
| 68 | 4.50 | 0.4483 | 1.3577 | 2.7189 | 0.0085 | 0.116 |
| 69 | 5.04 | 1.0914 | 3.0525 | overdamped | 0.0059 | 0.0520 |
| 70 | 5.04 | 0.9754 | 2.7284 | overdamped | 0.0051 | 0.0582 |
| 71 | 5.47 | 0.0278 | 0.1176 | 0.2463 | 0.0000 | 1.35 |
| 72 | 5.48 | 0.0414 | 0.1804 | 0.3780 | 0.0000 | 0.882 |
| 73 | 5.83 | 0.3737 | 1.0205 | 2.0212 | 0.0043 | 0.155 |
| 74 | 6.31 | 0.3739 | 1.0218 | 2.0236 | 0.0002 | 0.156 |
| 75 | 7.16 | 0.0381 | 0.1171 | 0.2351 | 0.0000 | 1.36 |
| 76 | 7.23 | 0.0319 | 0.0937 | 0.1871 | 0.0000 | 1.70 |
| 77 | 7.91 | 0.0354 | 0.1038 | 0.2075 | 0.0000 | 1.53 |
| 78 | 7.94 | 0.0482 | 0.1430 | 0.2862 | 0.0000 | 1.11 |
| 79 | 8.49 | 0.0399 | 0.0996 | 0.1951 | 0.0000 | 1.60 |
| 80 | 8.61 | 0.0281 | 0.0716 | 0.1405 | 0.0000 | 2.22 |
| 81 | 10.77 | 0.0010 | 0.0031 | 0.0062 | 0.0000 | 51.5 |
| 82 | 10.81 | 0.0011 | 0.0032 | 0.0063 | 0.0000 | 50.5 |
| 83 | 11.17 | 0.0714 | 0.1499 | 0.2864 | 0.0000 | 1.06 |
| 84 | 11.29 | 0.0496 | 0.1057 | 0.2024 | 0.0000 | 1.51 |

Over the whole mesh at 300 K, with the branches numbered by frequency and the means weighted by heat capacity:

| Branch | Mean THz | Heat capacity (kJ/(m³ K)) | Mean speed (km/s) | Mean width (THz) | Particle conductivity (mW/(m K)) |
| --- | --- | --- | --- | --- | --- |
| 1 | 0.40 | 11.5 | 0.622 | 0.0203 | 17.9 |
| 2 | 0.45 | 11.5 | 0.590 | 0.0220 | 17.1 |
| 3 | 0.51 | 11.5 | 0.557 | 0.0283 | 12.7 |
| 4 | 0.54 | 11.6 | 0.458 | 0.0281 | 9.1 |
| 5 | 0.59 | 11.6 | 0.471 | 0.0304 | 9.4 |
| 6 | 0.63 | 11.6 | 0.414 | 0.0325 | 5.7 |
| 7 | 0.66 | 11.6 | 0.324 | 0.0326 | 3.4 |
| 8 | 0.69 | 11.6 | 0.294 | 0.0339 | 2.4 |
| 9 | 0.73 | 11.6 | 0.274 | 0.0322 | 2.6 |
| 10 | 0.76 | 11.6 | 0.299 | 0.0316 | 2.9 |
| 11 | 0.78 | 11.6 | 0.307 | 0.0305 | 3.1 |
| 12 | 0.80 | 11.6 | 0.224 | 0.0298 | 1.4 |
| 13 | 0.83 | 11.6 | 0.250 | 0.0297 | 2.1 |
| 14 | 0.85 | 11.6 | 0.230 | 0.0297 | 1.7 |
| 15 | 0.87 | 11.6 | 0.178 | 0.0291 | 0.8 |
| 16 | 0.90 | 11.6 | 0.173 | 0.0313 | 0.8 |
| 17 | 0.92 | 11.6 | 0.159 | 0.0304 | 0.7 |
| 18 | 0.94 | 11.6 | 0.299 | 0.0289 | 2.6 |
| 19 | 0.97 | 11.6 | 0.316 | 0.0268 | 3.1 |
| 20 | 1.00 | 11.6 | 0.285 | 0.0273 | 2.8 |
| 21 | 1.04 | 11.6 | 0.435 | 0.0298 | 5.3 |
| 22 | 1.06 | 11.6 | 0.416 | 0.0310 | 5.0 |
| 23 | 1.09 | 11.6 | 0.237 | 0.0266 | 2.2 |
| 24 | 1.12 | 11.6 | 0.307 | 0.0293 | 2.4 |
| 25 | 1.15 | 11.6 | 0.326 | 0.0370 | 2.4 |
| 26 | 1.16 | 11.6 | 0.314 | 0.0373 | 2.5 |
| 27 | 1.19 | 11.6 | 0.300 | 0.0396 | 2.1 |
| 28 | 1.21 | 11.6 | 0.240 | 0.0389 | 1.2 |
| 29 | 1.24 | 11.6 | 0.251 | 0.0488 | 1.2 |
| 30 | 1.25 | 11.6 | 0.314 | 0.0528 | 1.6 |
| 31 | 1.27 | 11.6 | 0.193 | 0.0534 | 0.7 |
| 32 | 1.30 | 11.6 | 0.288 | 0.0560 | 1.4 |
| 33 | 1.31 | 11.6 | 0.204 | 0.0574 | 0.6 |
| 34 | 1.33 | 11.6 | 0.202 | 0.0522 | 0.8 |
| 35 | 1.35 | 11.6 | 0.194 | 0.0516 | 0.8 |
| 36 | 1.36 | 11.6 | 0.184 | 0.0522 | 0.7 |
| 37 | 1.38 | 11.6 | 0.176 | 0.0522 | 0.5 |
| 38 | 1.39 | 11.6 | 0.186 | 0.0524 | 0.8 |
| 39 | 1.40 | 11.6 | 0.202 | 0.0520 | 0.8 |
| 40 | 1.42 | 11.6 | 0.147 | 0.0562 | 0.4 |
| 41 | 1.44 | 11.6 | 0.153 | 0.0615 | 0.4 |
| 42 | 1.45 | 11.6 | 0.148 | 0.0659 | 0.4 |
| 43 | 1.48 | 11.6 | 0.318 | 0.0678 | 1.7 |
| 44 | 1.50 | 11.6 | 0.287 | 0.0634 | 2.1 |
| 45 | 1.56 | 11.5 | 0.271 | 0.0636 | 2.4 |
| 46 | 1.59 | 11.5 | 0.130 | 0.0597 | 0.6 |
| 47 | 1.62 | 11.5 | 0.232 | 0.0625 | 1.5 |
| 48 | 1.66 | 11.5 | 0.332 | 0.0520 | 1.9 |
| 49 | 1.69 | 11.5 | 0.307 | 0.0579 | 1.2 |
| 50 | 1.71 | 11.5 | 0.267 | 0.0593 | 1.0 |
| 51 | 1.73 | 11.5 | 0.210 | 0.0532 | 0.7 |
| 52 | 1.76 | 11.5 | 0.235 | 0.0573 | 0.7 |
| 53 | 1.94 | 11.5 | 0.125 | 0.1244 | 0.1 |
| 54 | 1.95 | 11.5 | 0.089 | 0.1192 | 0.1 |
| 55 | 1.99 | 11.5 | 0.144 | 0.1161 | 0.1 |
| 56 | 2.00 | 11.5 | 0.140 | 0.1307 | 0.1 |
| 57 | 2.91 | 11.4 | 0.054 | 0.0668 | 0.0 |
| 58 | 2.92 | 11.4 | 0.066 | 0.0708 | 0.1 |
| 59 | 2.99 | 11.4 | 0.101 | 0.0514 | 0.1 |
| 60 | 3.00 | 11.4 | 0.076 | 0.0523 | 0.1 |
| 61 | 3.55 | 11.3 | 0.246 | 0.8041 | 0.1 |
| 62 | 3.58 | 11.3 | 0.254 | 0.7897 | 0.1 |
| 63 | 3.69 | 11.3 | 0.127 | 0.8502 | 0.0 |
| 64 | 3.72 | 11.3 | 0.187 | 0.7770 | 0.0 |
| 65 | 3.96 | 11.2 | 1.097 | 0.9343 | 1.0 |
| 66 | 4.10 | 11.2 | 1.516 | 1.0071 | 1.7 |
| 67 | 4.45 | 11.1 | 1.660 | 1.5968 | 1.3 |
| 68 | 4.71 | 11.1 | 1.852 | 1.9912 | 1.5 |
| 69 | 5.19 | 11.0 | 1.448 | 2.2347 | 0.8 |
| 70 | 5.35 | 10.9 | 1.163 | 1.6754 | 0.6 |
| 71 | 5.56 | 10.9 | 1.034 | 1.2746 | 0.7 |
| 72 | 5.66 | 10.8 | 0.789 | 1.0618 | 0.7 |
| 73 | 5.92 | 10.8 | 1.288 | 0.4295 | 7.4 |
| 74 | 6.06 | 10.7 | 1.492 | 0.4757 | 7.6 |
| 75 | 6.88 | 10.5 | 0.867 | 0.1444 | 3.5 |
| 76 | 6.93 | 10.5 | 0.894 | 0.1395 | 3.7 |
| 77 | 8.14 | 10.1 | 0.572 | 0.0954 | 2.1 |
| 78 | 8.19 | 10.1 | 0.596 | 0.1081 | 2.1 |
| 79 | 8.49 | 10.0 | 0.172 | 0.1502 | 0.1 |
| 80 | 8.55 | 10.0 | 0.180 | 0.1280 | 0.2 |
| 81 | 10.83 | 9.1 | 0.164 | 0.0035 | 5.1 |
| 82 | 10.88 | 9.1 | 0.166 | 0.0050 | 3.9 |
| 83 | 11.05 | 9.0 | 0.263 | 0.0726 | 1.8 |
| 84 | 11.13 | 9.0 | 0.366 | 0.0830 | 2.6 |

The heat capacity comes to 0.945 MJ/(m³ K), and the last column to 0.199 W/(m K). The mean mode moves at 0.40 km/s and has a width of 0.23 THz, against a mean spacing between branches of 11.29/84 = 0.13 THz. Weighted by the particle conductivity, the median speed is 0.78 km/s, the median lifetime 5.4 ps and the median mean free path 3.3 nm.

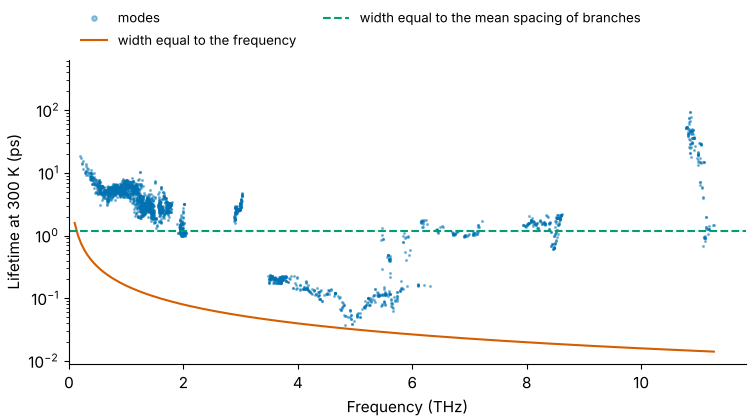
The lifetimes at 300 K of 2,500 modes of S3, picked at random from the mesh's distinct wave vectors. Modes below the dashed line overlap their neighbours, as do some above it where branches crowd. Below the solid line a mode would hardly oscillate, and none of those drawn lies there.

#### The conductivity

Conductivities are in W/(m K). x, y and z are the Cartesian axes in which the conventional cell's unit vectors are a = (−1.000, −0.001, 0.001), b = (0.000, 1.000, 0.001), c = (−0.200, 0.117, −0.973).

| T (K) | xx | yy | zz | yz | xz | xy | Mean as particles | Mean between branches | Mean in total | Width ÷ frequency, capped at 100%, mean by heat capacity |
| --- | --- | --- | --- | --- | --- | --- | --- | --- | --- | --- |
| 50 | 1.829 | 1.514 | 0.153 | −0.009 | −0.012 | 0.007 | 1.077 | 0.088 | 1.166 | 0.8% |
| 100 | 1.088 | 0.784 | 0.084 | −0.004 | −0.005 | 0.003 | 0.540 | 0.112 | 0.652 | 2.1% |
| 150 | 0.839 | 0.569 | 0.065 | −0.003 | −0.003 | 0.002 | 0.376 | 0.116 | 0.491 | 3.4% |
| 200 | 0.694 | 0.462 | 0.057 | −0.002 | −0.002 | 0.001 | 0.290 | 0.114 | 0.404 | 4.6% |
| 300 | 0.525 | 0.349 | 0.051 | −0.001 | −0.001 | 0.001 | 0.199 | 0.109 | 0.308 | 7.0% |
| 400 | 0.429 | 0.288 | 0.050 | −0.001 | 0.000 | 0.001 | 0.151 | 0.104 | 0.256 | 9.3% |
| 500 | 0.368 | 0.250 | 0.051 | −0.001 | 0.001 | 0.001 | 0.122 | 0.101 | 0.223 | 11.6% |
| 600 | 0.325 | 0.224 | 0.052 | −0.001 | 0.001 | 0.001 | 0.102 | 0.099 | 0.201 | 13.8% |
| 750 | 0.281 | 0.198 | 0.055 | −0.001 | 0.001 | 0.001 | 0.082 | 0.096 | 0.178 | 16.9% |
| 900 | 0.251 | 0.180 | 0.057 | −0.001 | 0.002 | 0.000 | 0.068 | 0.094 | 0.163 | 19.9% |

At 300 K the principal values are 0.0513, 0.349 and 0.525, and the terms between branches give 35% of the mean. From 300 to 600 K the mean goes as T to the power −0.62, where particles with a classical heat capacity would give −1. The value at 50 K hangs on few modes, and is the least sure.

With the heat capacity C, the mean conductivity gives the diffusivity κ/C, which sets how fast a change of temperature spreads, and the effusivity √(κC), which sets how much heat a surface takes up.

| T (K) | κ (W/(m K)) | C (MJ/(m³ K)) | Diffusivity (mm²/s) | Effusivity (W √s/(m² K)) |
| --- | --- | --- | --- | --- |
| 100 | 0.652 | 0.809 | 0.806 | 730 |
| 300 | 0.308 | 0.945 | 0.326 | 540 |
| 600 | 0.201 | 0.967 | 0.207 | 440 |

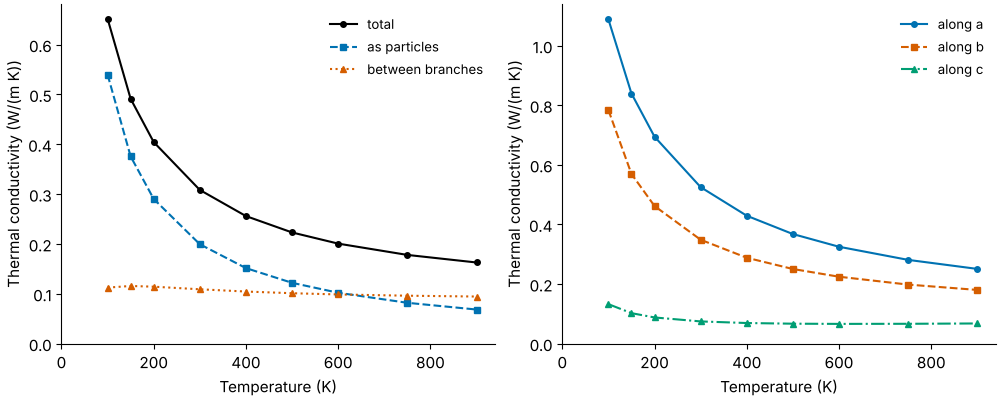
The lattice's thermal conductivity of S3, from the first run (on a mesh, with Lorentzian lines), as the mean over directions with its two parts (left), and in total along the conventional cell's axes (right).

#### Which phonons carry it

| Frequency (THz) | Particle conductivity at 300 K (mW/(m K)) |
| --- | --- |
| 0.00 to 0.56 | 67.3 |
| 0.56 to 1.13 | 49.9 |
| 1.13 to 1.69 | 30.0 |
| 1.69 to 2.26 | 3.1 |
| 2.26 to 2.82 | 0.0 |
| 2.82 to 3.39 | 0.3 |
| 3.39 to 3.95 | 0.9 |
| 3.95 to 4.52 | 3.2 |
| 4.52 to 5.08 | 1.7 |
| 5.08 to 5.65 | 3.0 |
| 5.65 to 6.21 | 11.4 |
| 6.21 to 6.78 | 6.7 |
| 6.78 to 7.34 | 3.8 |
| 7.34 to 7.91 | 0.0 |
| 7.91 to 8.47 | 4.3 |
| 8.47 to 9.04 | 0.2 |
| 9.04 to 9.60 | 0.0 |
| 9.60 to 10.17 | 0.0 |
| 10.17 to 10.73 | 0.0 |
| 10.73 to 11.30 | 13.4 |

| Mean free path up to (nm) | Share of the particle conductivity |
| --- | --- |
| 0.12 | 0.6% |
| 0.24 | 2.3% |
| 0.48 | 5.4% |
| 0.96 | 11.2% |
| 1.9 | 29.2% |
| 3.9 | 54.7% |
| 7.7 | 76.7% |
| 15 | 92.9% |

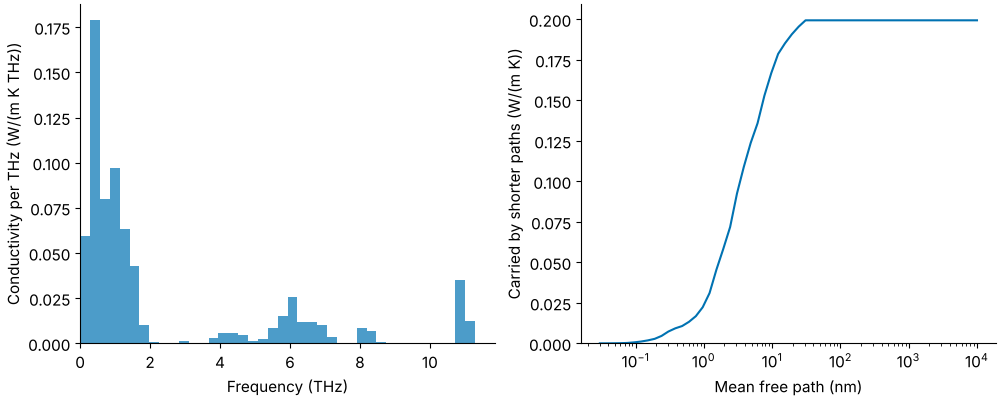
Which phonons of S3 carry the particle part of the conductivity at 300 K, by frequency (left) and accumulated over mean free path (right). Half of it comes from under 1.0 THz, and half from paths shorter than 3.3 nm.

Walls a distance L apart add a rate of about v/L to each mode. This is the mean conductivity with them, taking the terms between branches as unchanged, beside that of an isotopically pure crystal.

| T (K) | Large crystal | L = 10 nm | L = 30 nm | L = 100 nm | L = 1,000 nm | No isotopes |
| --- | --- | --- | --- | --- | --- | --- |
| 100 | 0.652 | 0.370 | 0.487 | 0.580 | 0.643 | 0.652 |
| 300 | 0.308 | 0.250 | 0.281 | 0.298 | 0.307 | 0.308 |
| 600 | 0.201 | 0.182 | 0.193 | 0.198 | 0.200 | 0.201 |

#### Convergence

At 300 K, as means over directions in W/(m K):

| Run | Wave vectors | Range of the constants (Å) | As particles | Between branches | Total |
| --- | --- | --- | --- | --- | --- |
| Main | 168 | 6.73 | 0.199 | 0.109 | 0.308 |
| Coarser mesh | 90 | 6.73 | 0.193 | 0.112 | 0.305 |
| Coarser mesh and shorter range | 90 | 5.50 | 0.205 | 0.113 | 0.318 |

The runs' differences give an error bar on the mean at 300 K. Where the finer mesh gives more, what a mesh misses is taken to go as its spacing.

| Source | Arithmetic | Change (W/(m K)) |
| --- | --- | --- |
| Mesh, carried on to an endless one | (0.308 − 0.305)/(∛(168/90) − 1) | 0.013 |
| Range of the constants | 0.318 − 0.305 | 0.013 |

The root of the sum of their squares is 0.018 W/(m K).

A finite mesh misses the longest sound waves, and relaxation times treat collisions that keep the crystal momentum as if they resisted the flow. Both tend to make the value too low, and leaving out four-phonon scattering and defects makes it too high.

### The polymorph's values

At 300 K the mean is 0.308 ± 0.018 W/(m K). That bar is the mean's alone, and covers the mesh and the range of the third-order constants, but those constants weren't tested against DFT for S3. It doesn't cover the harmonic supercell's size, four-phonon scattering, the shift of frequencies with temperature or defects, which may matter more.

At 300 K S3 conducts 0.525, 0.349 and 0.0744 W/(m K) along its conventional axes a, b and c. Half of its particle part comes from mean free paths under 3.3 nm, and grains of 30 nm would bring the mean down to 0.281 W/(m K).

The formula for the coherence counts beating within one layer, chain or molecular unit as flow, even where no force joins that unit to the next. So it can overstate the conductivity across weak bonds, and with it the mean, which the bar doesn't cover. In S3 51% of the rms force at 600 K isn't harmonic, so its values at that temperature and above are rough. For Mg in S3 50% of the rms force isn't harmonic at 300 K, so that element's motion is rough from there. No separate long-range electric term is added to the phonons, so the splitting of longitudinal from transverse optical modes is missing at Γ and rough near it. The values are for a perfect crystal, and assume that the phase survives at each temperature.



## Powder patterns and thermal motion of polymorph S3

DFT here is VASP in r²SCAN+rVV10.

The potential here is PET-MAD (pet-mad-s v1.6.0), an open one that learned r²SCAN and covers these elements. It has no spin–orbit coupling, and no bar covers that. At is given a mass of 209.99, and the heat and damage of radioactive decay are left out.

A powder pattern is how a laboratory would recognise the phase. The lines' places follow from the cell by Bragg's law, λ = 2d sin θ, and their strengths from the structure factor F = Σ f·exp(−2π² g·U·g)·exp(2πi g·r), summed over the atoms. Here g is the reciprocal vector of length 1/d, r an atom's place, U its tensor of mean square displacements, and f its scattering strength. For X-rays f starts at the atomic number and falls with sin θ/λ, and for neutrons it's a fixed length, which doesn't grow with the atomic number. Both come from standard tables for neutral, natural atoms. The wavelength is set to λ = 1.5406 Å (copper Kα₁) throughout.

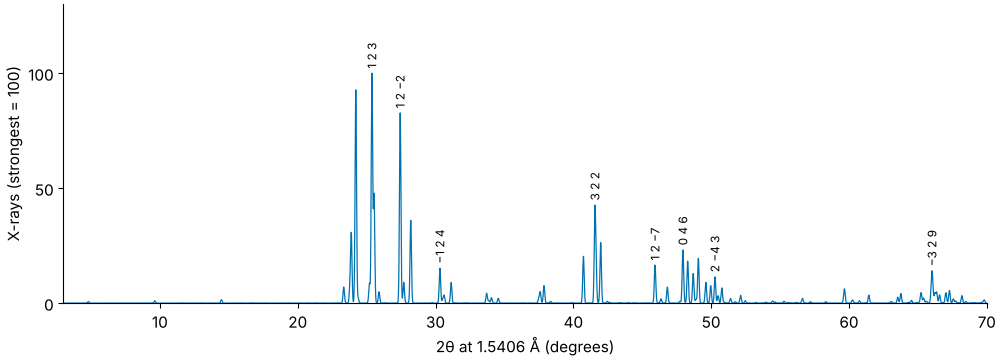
The calculated powder pattern of S3, for X-rays. Lines are given a full width of 0.12°, and some strong peaks are labelled, in the conventional cell of S3, by the reflection that adds the most at their top.

### Polymorph S3

DFT's static cell, in P1, has a = 7.394, b = 8.724 and c = 18.415 Å, with α = 83.1°, β = 78.7° and γ = 90.0°. The thermal strain comes from PET-MAD's phonons in twelve strained cells. To first order it is the elastic compliance times Σ E·γ/V, where E is a mode's energy with its zero-point part, γ its Grüneisen tensor and V the volume. At 300 K that gives 1.09%, 1.49% and 2.08% along a, b and c. The cell then has a = 7.475, b = 8.854 and c = 18.800 Å, with α = 83.2°, β = 79.6° and γ = 90.0°, which is 5.1% larger in volume. The fractional coordinates are left as DFT's.

#### Thermal motion

An atom of mass m has U = Σ E·e·e*/(m·ω²), averaged over the mesh's wave vectors and summed over the branches, where E is a mode's energy with its zero-point part and e the atom's part of its eigenvector. These come from PET-MAD's harmonic phonons, on a mesh of 12×10×4. A finite mesh misses a little of the longest waves' motion. At 300 K the distinct sites have the following, in Å², with B = 8π²U for the mean.

| Element and Wyckoff letter | x | y | z | Least U | Middle | Greatest | Mean U | B |
| --- | --- | --- | --- | --- | --- | --- | --- | --- |
| Mg a | 0.9875 | 0.7824 | 0.0005 | 0.0287 | 0.0312 | 0.0439 | 0.0346 | 2.73 |
| Mg a | 0.9895 | 0.2834 | 0.0006 | 0.0294 | 0.0306 | 0.0456 | 0.0352 | 2.78 |
| Mg a | 0.4889 | 0.0330 | 0.0013 | 0.0290 | 0.0308 | 0.0446 | 0.0348 | 2.75 |
| Mg a | 0.4877 | 0.5333 | 0.0000 | 0.0292 | 0.0308 | 0.0447 | 0.0349 | 2.75 |
| Al a | 0.1310 | 0.7032 | 0.3645 | 0.0277 | 0.0339 | 0.0351 | 0.0322 | 2.55 |
| Al a | 0.5249 | 0.8659 | 0.6383 | 0.0277 | 0.0329 | 0.0355 | 0.0320 | 2.53 |
| Al a | 0.6311 | 0.4338 | 0.3652 | 0.0282 | 0.0336 | 0.0352 | 0.0323 | 2.55 |
| Al a | 0.0258 | 0.1334 | 0.6383 | 0.0281 | 0.0327 | 0.0349 | 0.0319 | 2.52 |
| At a | 0.0754 | 0.6466 | 0.5063 | 0.0352 | 0.0381 | 0.0400 | 0.0378 | 2.98 |
| At a | 0.0046 | 0.4606 | 0.3016 | 0.0275 | 0.0326 | 0.0557 | 0.0386 | 3.05 |
| At a | 0.7029 | 0.8082 | 0.9040 | 0.0248 | 0.0262 | 0.0313 | 0.0274 | 2.17 |
| At a | 0.2027 | 0.0571 | 0.9050 | 0.0248 | 0.0259 | 0.0322 | 0.0277 | 2.18 |
| At a | 0.6401 | 0.6132 | 0.7028 | 0.0307 | 0.0483 | 0.0506 | 0.0432 | 3.41 |
| At a | 0.7751 | 0.5092 | 0.0962 | 0.0245 | 0.0260 | 0.0303 | 0.0269 | 2.13 |
| At a | 0.5822 | 0.9193 | 0.4965 | 0.0349 | 0.0380 | 0.0397 | 0.0375 | 2.96 |
| At a | 0.5189 | 0.2129 | 0.3003 | 0.0306 | 0.0501 | 0.0556 | 0.0454 | 3.59 |
| At a | 0.1413 | 0.3541 | 0.7026 | 0.0311 | 0.0486 | 0.0507 | 0.0435 | 3.43 |
| At a | 0.2750 | 0.7573 | 0.0964 | 0.0245 | 0.0261 | 0.0304 | 0.0270 | 2.13 |
| At a | 0.5742 | 0.4166 | 0.5070 | 0.0351 | 0.0383 | 0.0403 | 0.0379 | 2.99 |
| At a | 0.5052 | 0.7077 | 0.3015 | 0.0273 | 0.0327 | 0.0573 | 0.0391 | 3.09 |
| At a | 0.2015 | 0.5566 | 0.9032 | 0.0249 | 0.0263 | 0.0309 | 0.0274 | 2.16 |
| At a | 0.7007 | 0.3074 | 0.9044 | 0.0249 | 0.0261 | 0.0318 | 0.0276 | 2.18 |
| At a | 0.1515 | 0.8592 | 0.7019 | 0.0267 | 0.0325 | 0.0509 | 0.0367 | 2.90 |
| At a | 0.2746 | 0.2597 | 0.0978 | 0.0251 | 0.0263 | 0.0323 | 0.0279 | 2.20 |
| At a | 0.0810 | 0.1496 | 0.4967 | 0.0345 | 0.0377 | 0.0399 | 0.0373 | 2.95 |
| At a | 0.0196 | 0.9566 | 0.2992 | 0.0302 | 0.0499 | 0.0558 | 0.0453 | 3.58 |
| At a | 0.6518 | 0.1092 | 0.7009 | 0.0269 | 0.0325 | 0.0508 | 0.0367 | 2.90 |
| At a | 0.7748 | 0.0088 | 0.0974 | 0.0251 | 0.0262 | 0.0326 | 0.0280 | 2.21 |

| T (K) | Mean U of Mg | Mean U of Al | Mean U of At |
| --- | --- | --- | --- |
| 0 | 0.0057 | 0.0037 | 0.0022 |
| 100 | 0.0130 | 0.0118 | 0.0118 |
| 200 | 0.0237 | 0.0218 | 0.0234 |
| 300 | 0.0349 | 0.0321 | 0.0349 |
| 400 | 0.0462 | 0.0425 | 0.0466 |
| 600 | 0.0689 | 0.0635 | 0.0698 |
| 900 | 0.1031 | 0.0951 | 0.1047 |

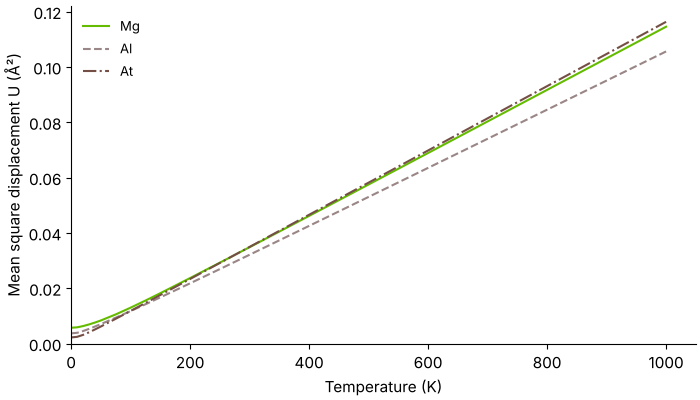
The harmonic mean square displacement along one direction in S3, averaged over directions and over each element's atoms. What remains at 0 K is zero-point motion.

#### The strongest X-ray line, worked through

For 0 0 5, d = 3.6720 Å, so 2θ = 24.22° and sin θ/λ = 0.1362 per Å. Each element's sum is over its atoms in the calculated cell of 28, and holds their phases and thermal factors.

| Element | f (electrons) | Sum, real part | Imaginary part |
| --- | --- | --- | --- |
| Mg | 9.74 | 3.746 | 0.073 |
| Al | 10.35 | 1.537 | 0.078 |
| At | 77.14 | −18.809 | −0.642 |

Adding f times each sum gives |F| = 1399.3 electrons. The line's strength is |F|² times the number of equivalent reflections, 2, times the Lorentz and polarisation factor (1 + cos²2θ)/(sin²θ·cos θ) = 42.6.

#### Lines

From 2θ = 3.1° to 70°, 106 distinct reflections reach 1% of the strongest for X-rays. Reflections that overlap are listed apart.

| h k l | d (Å) | 2θ (°) | Equivalents | X-ray F (electrons) | X-ray strength (strongest = 100) |
| --- | --- | --- | --- | --- | --- |
| 0 0 2 | 9.1800 | 9.63 | 2 | 63.8 | 1.4 |
| 0 0 3 | 6.1200 | 14.46 | 2 | 116.4 | 2.0 |
| 1 −2 0 | 3.8095 | 23.33 | 2 | 291.9 | 4.7 |
| 1 2 1 | 3.8083 | 23.34 | 2 | 283.6 | 4.4 |
| −1 2 1 | 3.7378 | 23.79 | 2 | 222.8 | 2.6 |
| 2 0 1 | 3.7368 | 23.79 | 2 | 270.5 | 3.9 |
| 1 2 0 | 3.7360 | 23.80 | 2 | 216.6 | 2.5 |
| 1 −2 1 | 3.7223 | 23.89 | 2 | 611.2 | 19.6 |
| 1 2 2 | 3.7218 | 23.89 | 2 | 599.3 | 18.9 |
| 2 0 0 | 3.6758 | 24.19 | 2 | 673.0 | 23.2 |
| 0 0 5 | 3.6720 | 24.22 | 2 | 1399.3 | 100.0 |
| 2 0 2 | 3.6478 | 24.38 | 2 | 233.8 | 2.8 |
| −1 2 2 | 3.5316 | 25.20 | 2 | 343.5 | 5.5 |
| 1 2 −1 | 3.5295 | 25.21 | 2 | 345.7 | 5.6 |
| 1 2 3 | 3.5058 | 25.39 | 2 | 1188.4 | 65.3 |
| 1 −2 2 | 3.5057 | 25.39 | 2 | 1180.5 | 64.5 |
| 2 0 −1 | 3.4849 | 25.54 | 2 | 1154.3 | 60.9 |
| 2 0 3 | 3.4376 | 25.90 | 2 | 381.2 | 6.4 |
| −1 2 3 | 3.2493 | 27.43 | 2 | 1176.3 | 54.4 |
| 1 2 −2 | 3.2473 | 27.44 | 2 | 1184.5 | 55.0 |
| 1 2 4 | 3.2196 | 27.68 | 2 | 311.9 | 3.7 |
| 1 −2 3 | 3.2191 | 27.69 | 2 | 308.9 | 3.7 |
| 2 0 −2 | 3.2174 | 27.70 | 2 | 342.0 | 4.5 |
| 2 0 4 | 3.1619 | 28.20 | 2 | 1125.3 | 46.9 |
| −1 2 4 | 2.9465 | 30.31 | 2 | 570.4 | 10.3 |
| 1 2 −3 | 2.9446 | 30.33 | 2 | 558.7 | 9.9 |
| 2 0 −3 | 2.9260 | 30.53 | 2 | 269.1 | 2.3 |
| 1 2 5 | 2.9172 | 30.62 | 2 | 257.6 | 2.1 |
| 1 −2 4 | 2.9165 | 30.63 | 2 | 263.0 | 2.1 |
| 2 0 5 | 2.8705 | 31.13 | 2 | 625.4 | 11.7 |
| −1 2 5 | 2.6576 | 33.70 | 2 | 341.7 | 2.9 |
| 1 2 −4 | 2.6560 | 33.72 | 2 | 332.4 | 2.8 |
| 2 0 −4 | 2.6451 | 33.86 | 2 | 233.5 | 1.4 |
| 1 2 6 | 2.6309 | 34.05 | 2 | 244.6 | 1.5 |
| 1 −2 5 | 2.6301 | 34.06 | 2 | 253.6 | 1.6 |
| 2 0 6 | 2.5939 | 34.55 | 2 | 333.1 | 2.7 |
| −1 2 6 | 2.3979 | 37.48 | 2 | 251.7 | 1.3 |
| 1 2 −5 | 2.3965 | 37.50 | 2 | 252.3 | 1.3 |
| 2 0 −5 | 2.3905 | 37.60 | 2 | 559.4 | 6.2 |
| 1 2 7 | 2.3743 | 37.86 | 2 | 500.0 | 4.9 |
| 1 −2 6 | 2.3736 | 37.87 | 2 | 511.1 | 5.1 |
| 0 4 1 | 2.2135 | 40.73 | 2 | 1261.7 | 26.5 |
| 3 −2 1 | 2.1714 | 41.56 | 2 | 1252.7 | 25.0 |
| 3 2 2 | 2.1707 | 41.57 | 2 | 1250.5 | 24.9 |
| 2 0 −6 | 2.1668 | 41.65 | 2 | 1017.7 | 16.4 |
| 1 2 8 | 2.1506 | 41.98 | 2 | 1053.4 | 17.3 |
| 1 −2 7 | 2.1499 | 41.99 | 2 | 1046.6 | 17.0 |
| 2 0 8 | 2.1273 | 42.46 | 2 | 262.1 | 1.0 |
| −1 2 8 | 1.9749 | 45.91 | 2 | 903.4 | 10.4 |
| 1 2 −7 | 1.9740 | 45.94 | 2 | 909.9 | 10.5 |
| 2 0 −7 | 1.9729 | 45.96 | 2 | 346.2 | 1.5 |
| 1 2 9 | 1.9574 | 46.35 | 2 | 318.0 | 1.3 |
| 1 −2 8 | 1.9568 | 46.36 | 2 | 317.3 | 1.3 |
| 2 0 9 | 1.9388 | 46.82 | 2 | 862.2 | 9.0 |
| −2 4 1 | 1.8966 | 47.93 | 2 | 488.7 | 2.8 |
| 0 4 6 | 1.8961 | 47.94 | 2 | 1045.7 | 12.6 |
| 2 4 1 | 1.8958 | 47.95 | 2 | 505.7 | 2.9 |
| 0 4 −4 | 1.8953 | 47.96 | 2 | 1046.9 | 12.6 |
| −3 2 4 | 1.8834 | 48.28 | 2 | 1038.2 | 12.2 |
| 3 2 −3 | 1.8825 | 48.31 | 2 | 1037.0 | 12.2 |
| −2 4 2 | 1.8689 | 48.68 | 2 | 871.7 | 8.5 |
| 2 4 0 | 1.8680 | 48.71 | 2 | 856.5 | 8.2 |
| 4 0 3 | 1.8551 | 49.07 | 2 | 390.5 | 1.7 |
| 3 −2 6 | 1.8550 | 49.07 | 2 | 1042.3 | 11.9 |
| 3 2 7 | 1.8550 | 49.07 | 2 | 1039.8 | 11.8 |
| 0 0 10 | 1.8360 | 49.61 | 2 | 1037.7 | 11.5 |
| 4 0 4 | 1.8239 | 49.96 | 2 | 898.3 | 8.5 |
| 2 −4 3 | 1.8133 | 50.28 | 2 | 857.7 | 7.6 |
| 2 4 5 | 1.8133 | 50.28 | 2 | 842.1 | 7.3 |
| −1 2 9 | 1.8062 | 50.49 | 2 | 444.5 | 2.0 |
| 1 2 −8 | 1.8054 | 50.51 | 2 | 435.5 | 1.9 |
| 4 0 −1 | 1.7968 | 50.77 | 2 | 916.9 | 8.5 |
| 2 0 10 | 1.7760 | 51.41 | 2 | 476.6 | 2.2 |
| 2 4 6 | 1.7529 | 52.14 | 2 | 487.8 | 2.3 |
| 2 −4 4 | 1.7528 | 52.14 | 2 | 471.2 | 2.1 |
| 4 0 −2 | 1.7424 | 52.47 | 2 | 381.4 | 1.4 |
| −2 4 6 | 1.6247 | 56.61 | 2 | 422.4 | 1.4 |
| 2 4 −4 | 1.6236 | 56.64 | 2 | 438.2 | 1.5 |
| −2 4 7 | 1.5489 | 59.65 | 2 | 799.4 | 4.5 |
| 2 4 −5 | 1.5479 | 59.69 | 2 | 786.3 | 4.3 |
| 4 0 9 | 1.5079 | 61.44 | 2 | 834.4 | 4.6 |
| 4 0 −6 | 1.4630 | 63.54 | 2 | 735.6 | 3.3 |
| 2 4 10 | 1.4586 | 63.76 | 2 | 670.8 | 2.7 |
| 2 −4 8 | 1.4583 | 63.77 | 2 | 683.6 | 2.8 |
| 1 6 4 | 1.4292 | 65.23 | 2 | 709.8 | 2.9 |
| 1 −6 1 | 1.4292 | 65.23 | 2 | 695.2 | 2.8 |
| 2 0 −11 | 1.4257 | 65.41 | 2 | 655.4 | 2.5 |
| 1 2 13 | 1.4150 | 65.96 | 2 | 677.9 | 2.6 |
| 1 −2 12 | 1.4147 | 65.98 | 2 | 674.0 | 2.6 |
| −3 2 9 | 1.4141 | 66.01 | 2 | 829.0 | 3.9 |
| 5 2 2 | 1.4138 | 66.03 | 2 | 427.5 | 1.0 |
| 3 2 −8 | 1.4136 | 66.04 | 2 | 828.3 | 3.9 |
| 0 4 11 | 1.4135 | 66.04 | 2 | 820.6 | 3.8 |
| 0 4 −9 | 1.4128 | 66.08 | 2 | 822.0 | 3.8 |
| −1 6 4 | 1.4103 | 66.21 | 2 | 696.4 | 2.7 |
| 1 6 −1 | 1.4098 | 66.24 | 2 | 711.5 | 2.8 |
| 4 −4 3 | 1.4078 | 66.35 | 2 | 710.0 | 2.8 |
| 4 4 5 | 1.4074 | 66.37 | 2 | 716.9 | 2.9 |
| 5 −2 0 | 1.4037 | 66.56 | 2 | 662.9 | 2.4 |
| 5 2 1 | 1.4033 | 66.58 | 2 | 655.7 | 2.4 |
| −4 4 2 | 1.3954 | 67.01 | 2 | 723.3 | 2.8 |
| 4 4 0 | 1.3947 | 67.05 | 2 | 730.7 | 2.9 |
| 3 2 12 | 1.3904 | 67.29 | 2 | 804.0 | 3.5 |
| 3 −2 11 | 1.3902 | 67.30 | 2 | 806.1 | 3.5 |
| 5 −2 5 | 1.3742 | 68.19 | 2 | 640.6 | 2.2 |
| 5 2 6 | 1.3740 | 68.20 | 2 | 633.5 | 2.1 |

### Limits

As a test, six supercells were drawn from the harmonic phonons' own distribution of displacements, with zero-point motion. This is the rms force that the harmonic constants miss in them, as a share of the whole, at the first of 100, 300 and 600 K where it passes 40%. A large share need not shift an element's mean frequency much.

| T (K) | All atoms of S3 | Mg | Al | At |
| --- | --- | --- | --- | --- |
| 300 | 38% | 50% | 32% | 38% |
| 600 | 51% | 64% | 42% | 52% |

Texture, absorption, anomalous scattering and diffuse scattering are left out. In S3 51% of the rms force at 600 K isn't harmonic, so its values at that temperature and above are rough. For Mg in S3 50% of the rms force isn't harmonic at 300 K, so that element's motion is rough from there. No separate long-range electric term is added to the phonons, so the splitting of longitudinal from transverse optical modes is missing at Γ and rough near it. No neutron scattering length is tabulated for At in pymatgen, so there is no neutron pattern.

## Local structure and the atoms' vibrations of polymorph S3

The potential here is PET-MAD (pet-mad-s v1.6.0), an open one that learned r²SCAN and covers these elements. It has no spin–orbit coupling, and no bar covers that. At is given a mass of 209.99, and the heat and damage of radioactive decay are left out.

Total scattering and X-ray absorption fine structure see distances between atoms, blurred by vibration. Neighbours tend to move together, so the blur is less than their separate motions would give. For two atoms joined by the unit vector d, the mean square relative displacement is σ² = d·U₁·d + d·U₂·d − 2⟨(d·u₁)(d·u₂)⟩, where U is an atom's own mean square displacement and the last term is summed over all the phonons with their phases.

### Polymorph S3

The phonons are PET-MAD's, from a supercell of 168 atoms and a mesh of 12×10×4 wave vectors. Distances are those of its static structure, with no thermal expansion.

#### Near contacts

Each row is a set of contacts that symmetry makes equal, in the first shell of its two elements. Two elements are listed if their shortest distance is within 1.25 times the larger of their nearest-neighbour distances. A shell ends at the widest gap in their distances that begins within 1.35 times the shortest. σ² is in Å². The last column is the share of the two atoms' separate motion at 300 K that their moving together removes.

| Pair | Length (Å) | In the primitive cell | σ² at 20 K | σ² at 100 K | σ² at 200 K | σ² at 300 K | σ² at 450 K | σ² at 600 K | Correlation |
| --- | --- | --- | --- | --- | --- | --- | --- | --- | --- |
| Mg–At | 3.048 | 1 | 0.0057 | 0.0087 | 0.0149 | 0.0216 | 0.0319 | 0.0423 | 63% |
| Mg–At | 3.051 | 1 | 0.0058 | 0.0089 | 0.0153 | 0.0222 | 0.0328 | 0.0435 | 63% |
| Mg–At | 3.056 | 1 | 0.0058 | 0.0089 | 0.0153 | 0.0222 | 0.0328 | 0.0435 | 64% |
| Mg–At | 3.056 | 1 | 0.0059 | 0.0092 | 0.0158 | 0.0230 | 0.0340 | 0.0451 | 63% |
| Mg–At | 3.056 | 1 | 0.0058 | 0.0090 | 0.0154 | 0.0224 | 0.0330 | 0.0438 | 62% |
| Mg–At | 3.057 | 1 | 0.0059 | 0.0090 | 0.0154 | 0.0223 | 0.0330 | 0.0437 | 64% |
| Mg–At | 3.060 | 1 | 0.0058 | 0.0091 | 0.0156 | 0.0227 | 0.0335 | 0.0445 | 61% |
| Mg–At | 3.062 | 1 | 0.0060 | 0.0093 | 0.0161 | 0.0234 | 0.0346 | 0.0459 | 62% |
| Mg–At | 3.068 | 1 | 0.0060 | 0.0095 | 0.0164 | 0.0239 | 0.0353 | 0.0468 | 60% |
| Mg–At | 3.071 | 1 | 0.0061 | 0.0095 | 0.0164 | 0.0239 | 0.0353 | 0.0468 | 62% |
| Mg–At | 3.071 | 1 | 0.0060 | 0.0096 | 0.0167 | 0.0243 | 0.0360 | 0.0477 | 61% |
| Mg–At | 3.073 | 1 | 0.0061 | 0.0096 | 0.0167 | 0.0243 | 0.0360 | 0.0478 | 62% |
| Mg–At | 3.074 | 1 | 0.0060 | 0.0096 | 0.0166 | 0.0242 | 0.0357 | 0.0474 | 62% |
| Mg–At | 3.074 | 1 | 0.0062 | 0.0098 | 0.0170 | 0.0248 | 0.0366 | 0.0486 | 61% |
| Mg–At | 3.074 | 1 | 0.0061 | 0.0097 | 0.0169 | 0.0246 | 0.0364 | 0.0483 | 60% |
| Mg–At | 3.075 | 1 | 0.0061 | 0.0096 | 0.0166 | 0.0242 | 0.0358 | 0.0474 | 62% |
| Mg–At | 3.075 | 1 | 0.0062 | 0.0098 | 0.0170 | 0.0248 | 0.0366 | 0.0486 | 62% |
| Mg–At | 3.078 | 1 | 0.0063 | 0.0099 | 0.0172 | 0.0251 | 0.0371 | 0.0492 | 61% |
| Mg–At | 3.079 | 1 | 0.0062 | 0.0099 | 0.0173 | 0.0252 | 0.0372 | 0.0494 | 61% |
| Mg–At | 3.079 | 1 | 0.0062 | 0.0099 | 0.0173 | 0.0253 | 0.0374 | 0.0496 | 61% |
| Mg–At | 3.079 | 1 | 0.0062 | 0.0099 | 0.0172 | 0.0250 | 0.0370 | 0.0491 | 61% |
| Mg–At | 3.083 | 1 | 0.0062 | 0.0101 | 0.0176 | 0.0256 | 0.0379 | 0.0503 | 60% |
| Mg–At | 3.087 | 1 | 0.0063 | 0.0103 | 0.0180 | 0.0263 | 0.0389 | 0.0516 | 59% |
| Mg–At | 3.093 | 1 | 0.0065 | 0.0106 | 0.0187 | 0.0273 | 0.0405 | 0.0537 | 57% |
| Al–At | 2.569 | 1 | 0.0021 | 0.0022 | 0.0027 | 0.0035 | 0.0047 | 0.0061 | 95% |
| Al–At | 2.569 | 1 | 0.0021 | 0.0022 | 0.0027 | 0.0034 | 0.0047 | 0.0061 | 95% |
| Al–At | 2.571 | 1 | 0.0021 | 0.0022 | 0.0027 | 0.0035 | 0.0048 | 0.0061 | 95% |
| Al–At | 2.572 | 1 | 0.0021 | 0.0022 | 0.0027 | 0.0035 | 0.0048 | 0.0062 | 95% |
| Al–At | 2.603 | 1 | 0.0023 | 0.0024 | 0.0030 | 0.0040 | 0.0055 | 0.0071 | 94% |
| Al–At | 2.604 | 1 | 0.0023 | 0.0024 | 0.0031 | 0.0040 | 0.0056 | 0.0072 | 93% |
| Al–At | 2.604 | 1 | 0.0023 | 0.0024 | 0.0031 | 0.0040 | 0.0055 | 0.0071 | 94% |
| Al–At | 2.604 | 1 | 0.0023 | 0.0024 | 0.0031 | 0.0040 | 0.0056 | 0.0072 | 94% |
| Al–At | 2.769 | 1 | 0.0032 | 0.0037 | 0.0054 | 0.0074 | 0.0106 | 0.0139 | 87% |
| Al–At | 2.771 | 1 | 0.0032 | 0.0038 | 0.0054 | 0.0075 | 0.0108 | 0.0142 | 87% |
| Al–At | 2.774 | 1 | 0.0033 | 0.0038 | 0.0056 | 0.0077 | 0.0111 | 0.0146 | 88% |
| Al–At | 2.776 | 1 | 0.0032 | 0.0038 | 0.0055 | 0.0076 | 0.0109 | 0.0143 | 86% |
| Al–At | 2.776 | 1 | 0.0033 | 0.0038 | 0.0056 | 0.0077 | 0.0110 | 0.0145 | 88% |
| Al–At | 2.779 | 1 | 0.0033 | 0.0038 | 0.0056 | 0.0077 | 0.0111 | 0.0146 | 86% |
| Al–At | 2.780 | 1 | 0.0033 | 0.0039 | 0.0057 | 0.0079 | 0.0114 | 0.0149 | 88% |
| Al–At | 2.780 | 1 | 0.0033 | 0.0039 | 0.0056 | 0.0078 | 0.0112 | 0.0148 | 88% |

Where a shell is narrow, a measurement sees its thermal σ² and the static variance of its lengths added together. By kind, and split at any gap of over 0.2 Å, these are:

| Pair | Contacts in the primitive cell | Mean length (Å) | Static variance (Å²) | Thermal σ² at 20 K (Å²) | At 300 K | Range of lengths (Å) | Range of σ² at 300 K |
| --- | --- | --- | --- | --- | --- | --- | --- |
| Mg–At | 24 | 3.070 | 0.0001 | 0.0061 | 0.0241 | 3.048 to 3.093 | 0.0216 to 0.0273 |
| Al–At | 16 | 2.681 | 0.0090 | 0.0027 | 0.0057 | 2.569 to 2.780 | 0.0034 to 0.0079 |

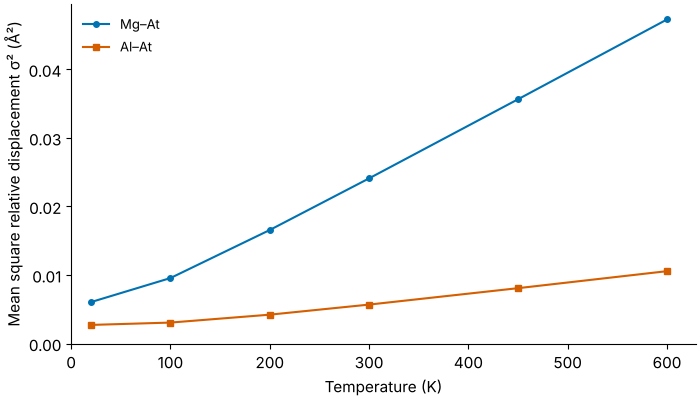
The mean σ² of each kind of near contact in S3. A stiff bond has a small value that rises slowly.

#### Pair distribution

Every pair within 13.5 Å adds a Gaussian of variance σ² at its distance. With ρᵢⱼ(r) the pairs of two elements per Å and per atom, each counted from both of its atoms, ρ the atoms per Å³ and w an element's weight, G(r) = Σ wᵢ·wⱼ·ρᵢⱼ(r)/(⟨w⟩²·r) − 4πr·ρ. Here ρ = 1/42.472. For X-rays w is taken as the atomic number. At 300 K, in 1/Å²:

| r (Å) | X-rays |
| --- | --- |
| 1.20 | −0.36 |
| 1.30 | −0.38 |
| 1.40 | −0.41 |
| 1.50 | −0.44 |
| 1.60 | −0.47 |
| 1.70 | −0.50 |
| 1.80 | −0.53 |
| 1.90 | −0.56 |
| 2.00 | −0.59 |
| 2.10 | −0.62 |
| 2.20 | −0.65 |
| 2.30 | −0.68 |
| 2.40 | −0.71 |
| 2.50 | −0.59 |
| 2.60 | −0.37 |
| 2.70 | −0.52 |
| 2.80 | −0.50 |
| 2.90 | −0.56 |
| 3.00 | −0.55 |
| 3.10 | −0.57 |
| 3.20 | −0.71 |
| 3.30 | −0.87 |
| 3.40 | −0.97 |
| 3.50 | −1.02 |
| 3.60 | −1.04 |
| 3.70 | −1.02 |
| 3.80 | −0.91 |
| 3.90 | −0.57 |
| 4.00 | 0.22 |
| 4.10 | 1.66 |
| 4.20 | 3.52 |
| 4.30 | 4.94 |
| 4.40 | 5.02 |
| 4.50 | 3.77 |
| 4.60 | 2.02 |
| 4.70 | 0.58 |
| 4.80 | −0.32 |
| 4.90 | −0.79 |
| 5.00 | −1.02 |
| 5.10 | −1.13 |
| 5.20 | −1.18 |
| 5.30 | −1.23 |
| 5.40 | −1.30 |
| 5.50 | −1.36 |
| 5.60 | −1.38 |
| 5.70 | −1.30 |
| 5.80 | −1.08 |
| 5.90 | −0.69 |
| 6.00 | −0.23 |
| 6.10 | 0.13 |
| 6.20 | 0.20 |
| 6.30 | −0.03 |
| 6.40 | −0.42 |
| 6.50 | −0.79 |
| 6.60 | −1.07 |
| 6.70 | −1.23 |
| 6.80 | −1.30 |
| 6.90 | −1.28 |
| 7.00 | −1.11 |
| 7.10 | −0.65 |
| 7.20 | 0.22 |
| 7.30 | 1.48 |
| 7.40 | 2.80 |
| 7.50 | 3.63 |
| 7.60 | 3.59 |
| 7.70 | 2.72 |
| 7.80 | 1.43 |
| 7.90 | 0.19 |
| 8.00 | −0.70 |

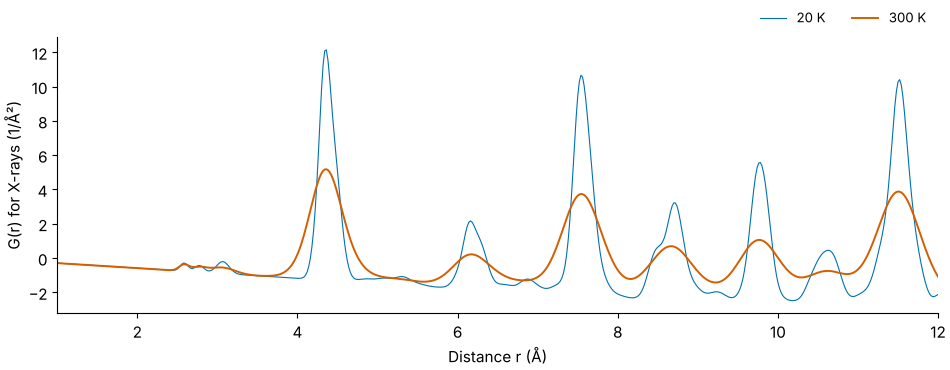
The reduced pair distribution function of S3 at 20 and 300 K, weighted for X-rays. The peaks' widths come from harmonic vibration alone, with no instrument's blur.

#### Kinetic energies and isotopes

An atom's kinetic energy K is half of its share of every mode's energy, and its mean force constant is its mass times its mean square angular frequency. K exceeds the classical 3kT/2 by an amount that, when hot, goes as the force constant over the mass, so among one element's sites the stiffest draws the heavy isotopes most. Modes too soft to count elsewhere are given their classical energy here. For a nominal isotope one unit heavier than the element's mean mass m, whether or not it has one, ln β = (K/kT − 3/2)/(m + 1), to first order in the mass. For the first site below at 300 K that is (40.410/25.852 − 1.5)/(24.30 + 1) = 2.49×10⁻³. Between two phases at equilibrium the difference of their 1000 ln β is the vibrational part of the fractionation, per thousand. In the heaviest elements the nucleus's size matters more.

| Element | Atoms | Nearest neighbour (Å) | K at 20 K (meV) | K at 300 K | K at 600 K | Force constant (N/m) | 1000 ln β at 300 K | At 600 K |
| --- | --- | --- | --- | --- | --- | --- | --- | --- |
| Mg | 1 | 3.048 | 13.439 | 40.410 | 78.378 | 32 | 2.49 | 0.63 |
| Mg | 1 | 3.056 | 13.298 | 40.375 | 78.360 | 31 | 2.44 | 0.61 |
| Mg | 1 | 3.051 | 13.385 | 40.396 | 78.371 | 31 | 2.47 | 0.62 |
| Mg | 1 | 3.057 | 13.359 | 40.389 | 78.368 | 31 | 2.46 | 0.62 |
| Al | 1 | 2.572 | 24.732 | 44.415 | 80.454 | 125 | 7.79 | 2.00 |
| Al | 1 | 2.569 | 24.870 | 44.472 | 80.483 | 126 | 7.87 | 2.02 |
| Al | 1 | 2.571 | 24.916 | 44.496 | 80.496 | 127 | 7.91 | 2.03 |
| Al | 1 | 2.569 | 24.750 | 44.421 | 80.457 | 125 | 7.80 | 2.00 |
| At | 1 | 2.572 | 5.170 | 39.137 | 77.739 | 61 | 0.07 | 0.02 |
| At | 1 | 2.769 | 5.329 | 39.099 | 77.717 | 54 | 0.06 | 0.01 |
| At | 1 | 3.048 | 4.925 | 38.987 | 77.661 | 35 | 0.04 | 0.01 |
| At | 1 | 3.056 | 4.933 | 38.988 | 77.661 | 35 | 0.04 | 0.01 |
| At | 1 | 2.603 | 4.833 | 39.086 | 77.713 | 52 | 0.06 | 0.01 |
| At | 1 | 3.056 | 4.983 | 38.995 | 77.665 | 36 | 0.04 | 0.01 |
| At | 1 | 2.569 | 5.208 | 39.144 | 77.742 | 62 | 0.07 | 0.02 |
| At | 1 | 2.604 | 4.818 | 39.086 | 77.712 | 52 | 0.06 | 0.01 |
| At | 1 | 2.604 | 4.820 | 39.083 | 77.711 | 52 | 0.06 | 0.01 |
| At | 1 | 3.057 | 4.978 | 38.994 | 77.664 | 36 | 0.04 | 0.01 |
| At | 1 | 2.571 | 5.174 | 39.138 | 77.740 | 62 | 0.07 | 0.02 |
| At | 1 | 2.771 | 5.322 | 39.098 | 77.717 | 54 | 0.06 | 0.01 |
| At | 1 | 3.062 | 4.899 | 38.984 | 77.659 | 34 | 0.04 | 0.01 |
| At | 1 | 3.071 | 4.911 | 38.985 | 77.660 | 35 | 0.04 | 0.01 |
| At | 1 | 2.776 | 5.343 | 39.096 | 77.716 | 54 | 0.06 | 0.01 |
| At | 1 | 3.056 | 4.889 | 38.985 | 77.660 | 35 | 0.04 | 0.01 |
| At | 1 | 2.569 | 5.208 | 39.144 | 77.743 | 63 | 0.07 | 0.02 |
| At | 1 | 2.604 | 4.806 | 39.082 | 77.710 | 52 | 0.06 | 0.01 |
| At | 1 | 2.776 | 5.344 | 39.097 | 77.716 | 54 | 0.06 | 0.01 |
| At | 1 | 3.051 | 4.882 | 38.984 | 77.659 | 34 | 0.04 | 0.01 |

### Limits

As a test, six supercells were drawn from the harmonic phonons' own distribution of displacements, with zero-point motion. This is the rms force that the harmonic constants miss in them, as a share of the whole, at the first of 100, 300 and 600 K where it passes 40%. A large share need not shift an element's mean frequency much.

| T (K) | All atoms of S3 | Mg | Al | At |
| --- | --- | --- | --- | --- |
| 300 | 38% | 50% | 32% | 38% |
| 600 | 51% | 64% | 42% | 52% |

The motion is harmonic, so the peaks are symmetric. These values have no error bar of their own. In S3 51% of the rms force at 600 K isn't harmonic, so its values at that temperature and above are rough. For Mg in S3 50% of the rms force isn't harmonic at 300 K, so that element's motion is rough from there. No separate long-range electric term is added to the phonons, so the splitting of longitudinal from transverse optical modes is missing at Γ and rough near it. No neutron scattering length is tabulated for At in pymatgen, so no G(r) is given for neutrons.

## Optical properties of MgAlAt5 in polymorph S3

It is one ordered structure, in space group P1.

#### Set-up

The cell has 28 atoms, and these vectors in Å, which fix the axes x, y and z and all fractional coordinates: a₁ = (7.3942, 0.0047, -0.0211); a₂ = (-0.0058, 8.7242, 0.0024); a₃ = (-3.7342, -2.2052, 17.9344). The ground state is that of r²SCAN+rVV10 in VASP, at 600 eV on a 3×2×1 mesh, with 360 valence electrons.

```
       N       E                     dE             d eps       ncg     rms          rms(c)
DAV:   1    -0.124629171507E+04   -0.12463E+04   -0.64152E+00  2312   0.128E+01    0.286E+00
DAV:   2    -0.124620582905E+04    0.85886E-01   -0.73326E-01  2960   0.485E+00    0.207E+00
DAV:   3    -0.124620110640E+04    0.47227E-02   -0.33760E-01  2800   0.216E+00    0.711E-01
DAV:   4    -0.124619743636E+04    0.36700E-02   -0.64478E-02  2704   0.151E+00    0.718E-01
DAV:   5    -0.124619851849E+04   -0.10821E-02   -0.10372E-02  2696   0.654E-01    0.530E-01
DAV:   6    -0.124619842224E+04    0.96258E-04   -0.25714E-03  2688   0.321E-01    0.332E-01
DAV:   7    -0.124619849304E+04   -0.70806E-04   -0.83184E-04  2952   0.306E-01    0.330E-01
DAV:   8    -0.124619838449E+04    0.10855E-03   -0.38741E-04  2704   0.183E-01    0.127E-01
DAV:   9    -0.124619838628E+04   -0.17900E-05   -0.44121E-05  1920   0.483E-02
   1 F= -.12461984E+04 E0= -.12461984E+04  d E =-.407023E-35
```

Its density was then held while many empty bands were found on other meshes. ε₂ is the sum of the squared dipoles of all the vertical transitions at each energy, broadened by Gaussians of 0.1 eV, since tetrahedra need too much memory in so large a cell. This treats electrons and holes as independent, so it has no excitons, no local fields and no transitions that need a phonon. These are the optical run's main settings.

```
ENCUT = 600
NBANDS = 501
ISMEAR = 0
SIGMA = 0.1
METAGGA = R2SCAN
LUSE_VDW = True
BPARAM = 11.95
CPARAM = 0.0093
ICHARG = 11
LOPTICS = True
OMEGAMAX = 120
NEDOS = 12001
CSHIFT = 1e-06
```

#### Convergence

Both meshes are moved off Γ by half a step, along each axis that has more than one point. A point that lies right on a light band's edge gives that edge too much weight, and here the edge is at Γ.

On the 3×3×1 mesh VASP's real part begins with the static tensor:

```
  frequency dependent      REAL DIELECTRIC FUNCTION (independent particle, no local field effects) density-density
     E(ev)        X           Y           Z
    0.000000    5.008781    4.991283    5.146377
```

On the 4×4×2 mesh VASP's real part begins with the static tensor:

```
  frequency dependent      REAL DIELECTRIC FUNCTION (independent particle, no local field effects) density-density
     E(ev)        X           Y           Z
    0.000000    5.045639    5.018970    5.095640
```

| Mesh | Distinct points | Bands | Complete to (eV) | Least direct gap (eV) | ε₁(0) along x | Along y | Along z | Mean |
| --- | --- | --- | --- | --- | --- | --- | --- | --- |
| 3×3×1 | 5 | 512 | 22.94 | 2.366 | 5.008 | 4.991 | 5.146 | 5.048 |
| 4×4×2 | 16 | 512 | 22.89 | 2.213 | 5.045 | 5.018 | 5.095 | 5.053 |

A run is complete up to its top band's lowest level, measured from the valence top. VASP rounds the number of bands up to suit its processors, so two meshes can have unlike numbers. The finer mesh is the one used from here on. As a check, the static limit was also summed directly from the dipoles at the mesh's points, as ε = 1 + (8π e²/V) Σ w r²/ΔE, where r² is the squared dipole as a mean over x, y and z, with e² = 14.400 eV Å, V = 1156.27 Å³ and w each point's weight with its spins. That gives 5.053, against 5.053 from VASP. Up to 20 eV, where both runs are complete, this sum is 4.985 on the coarser mesh and 4.990 on the finer. The table shows how this sum and the oscillator strengths build up with the transitions' energy.

| Up to (eV) | ε₁(0) so far | Electrons' worth of strength |
| --- | --- | --- |
| 3 | 1.038 | 0.24 |
| 4 | 1.362 | 3.61 |
| 5 | 1.941 | 13.71 |
| 6 | 2.839 | 36.42 |
| 7 | 3.479 | 58.99 |
| 8 | 4.097 | 87.94 |
| 9 | 4.420 | 107.25 |
| 10 | 4.611 | 121.62 |
| 12 | 4.808 | 141.07 |
| 14 | 4.889 | 152.39 |
| 16 | 4.933 | 160.48 |
| 18 | 4.964 | 168.01 |
| 20 | 4.990 | 175.75 |
| 22 | 5.005 | 181.39 |
| 24 | 5.013 | 184.85 |
| 26 | 5.016 | 186.28 |
| 28 | 5.016 | 186.62 |
| 30 | 5.016 | 186.72 |
| all | 5.053 | 267.18 |

A complete set of bands would give about the cell's 360 electrons, so 93 are missing, all in transitions above 22.89 eV. One electron's strength at the energy ΔE adds (4π e² ħ²/mV)/ΔE² = 1.19 eV²/ΔE² to the static permittivity. So the permittivity here is too low, by at most 93 × 1.19/22.89² = 0.21, and by less as far as those transitions lie higher.

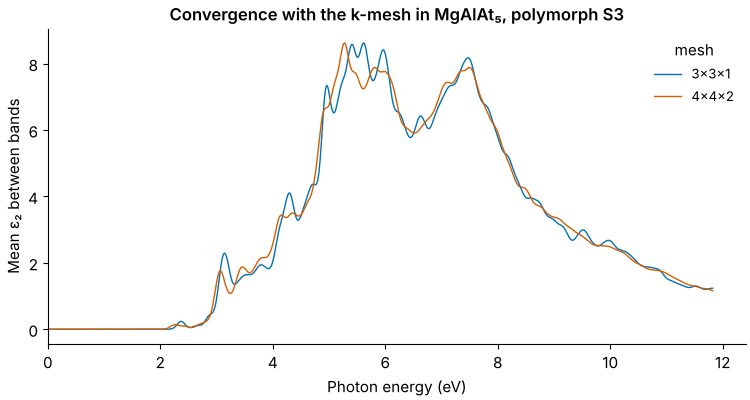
The mean ε₂ of transitions between bands on each k-mesh, as calculated, with no shift and no further smoothing.

#### The gap

The band edges were sought on the finer mesh and in a further run at the held density, at Γ and at the band edges' own points. These are VASP's levels in eV round the gap, where the edges and the least direct gap lie.

```
 k-point     2 :       0.0000    0.0000    0.0000
  band No.  band energies     occupation
    179       1.0658      2.00000
    180       1.1417      2.00000
    181       2.9669      0.00000
    182       3.4794      0.00000
```

So r²SCAN+rVV10 has the valence top at Γ and the conduction bottom at Γ, and its gap is 2.9669 − 1.1417 = 1.825 eV. The least direct gap is 1.825 eV, at Γ.

A semilocal functional tends to make gaps too narrow, so the levels were calculated again in the hybrid HSE06. A gap needs fewer k-points than a spectrum does. It was run at 500 eV on a 3×2×1 mesh, with the band edges' own points added at no weight where the mesh lacks them. r²SCAN was run first with the same settings and no rVV10, to give the starting orbitals and a gap to compare with.

```
 k-point     1 :       0.0000    0.0000    0.0000
  band No.  band energies     occupation
    179       1.0759      2.00000
    180       1.1515      2.00000
    181       3.0240      0.00000
    182       3.5129      0.00000
```

Its gap is 3.0240 − 1.1515 = 1.873 eV, and its least direct gap among these few points 1.873 eV. The hybrid then took these settings and cycles.

```
ENCUT = 500
NBANDS = 200
GGA = PE
LHFCALC = True
HFSCREEN = 0.20787
PRECFOCK = Fast
```

```
       N       E                     dE             d eps       ncg     rms          rms(c)
DAV:   1    -0.815769958503E+02   -0.81577E+02   -0.57644E+00  2368   0.104E+01    0.102E+01
DAV:   2    -0.816150525490E+02   -0.38057E-01   -0.25743E-01  2984   0.325E+00    0.982E+00
DAV:   3    -0.816113158971E+02    0.37367E-02   -0.16465E-02  2056   0.818E-01    0.857E+00
DAV:   4    -0.816085927658E+02    0.27231E-02   -0.25222E-03  1376   0.362E-01    0.666E+00
DAV:   5    -0.816073788370E+02    0.12139E-02   -0.24410E-03  1280   0.200E-01    0.504E+00
DAV:   6    -0.816068765103E+02    0.50233E-03   -0.64483E-04  1008   0.205E-01    0.379E+00
DAV:   7    -0.816066754553E+02    0.20106E-03   -0.90865E-04  1032   0.206E-01
   1 F= -.81606675E+02 E0= -.81606675E+02  d E =-.152762E-14
```

These are its levels at every point that was run.

```
 k-point     1 :       0.0000    0.0000    0.0000
  band No.  band energies     occupation
    179       0.7320      2.00000
    180       0.8154      2.00000
    181       2.9707      0.00000
    182       3.5494      0.00000
 k-point     2 :       0.3333    0.0000    0.0000
  band No.  band energies     occupation
    179       0.3428      2.00000
    180       0.5927      2.00000
    181       3.6023      0.00000
    182       3.7058      0.00000
 k-point     3 :       0.0000    0.5000    0.0000
  band No.  band energies     occupation
    179       0.5237      2.00000
    180       0.5301      2.00000
    181       3.9057      0.00000
    182       3.9233      0.00000
 k-point     4 :       0.3333    0.5000    0.0000
  band No.  band energies     occupation
    179       0.4999      2.00000
    180       0.5003      2.00000
    181       3.8608      0.00000
    182       3.8768      0.00000
```

The valence top lies at Γ and the conduction bottom at Γ, so the gap is 2.9707 − 0.8154 = 2.155 eV. Among these points the least direct gap is 2.155 eV, at Γ. At the same settings the hybrid thus changes the gap by +0.283 eV. Those settings, with no rVV10, a lower cutoff and fewer points, take the gap from r²SCAN+rVV10's 1.825 to 1.873 eV, which no error bar here covers. Against the gap of the spectrum's own bands, HSE06's lies 2.1553 − 1.8252 = 0.3301 eV higher. Moving all their empty levels up by that puts their least direct gap at 1.825 + 0.330 = 2.16 eV.

For an error bar both were run again on a 2×2×1 mesh. First r²SCAN, then HSE06:

```
 k-point     1 :       0.0000    0.0000    0.0000
  band No.  band energies     occupation
    179       1.0747      2.00000
    180       1.1507      2.00000
    181       3.0248      0.00000
    182       3.5134      0.00000
```

```
 k-point     1 :       0.0000    0.0000    0.0000
  band No.  band energies     occupation
    179       0.7325      2.00000
    180       0.8139      2.00000
    181       2.9746      0.00000
    182       3.5528      0.00000
```

Here the gaps are 3.0248 − 1.1507 = 1.874 eV and 2.9746 − 0.8139 = 2.161 eV, so the hybrid's change is +0.287 eV. HSE06's gaps on the two meshes differ by |2.1553 − 2.1607| = 0.0054 eV.

Heavy atoms' orbitals make up part of the band edges, so r²SCAN was also run with spinors and spin–orbit coupling, self-consistently on a 2×2×1 mesh with the band edges' own points added. Without the coupling it gave edges that are already printed above. These are the edges with it, where each level holds one electron.

```
 k-point     1 :       0.0000    0.0000    0.0000
  band No.  band energies     occupation
    357       1.2946      1.00000
    358       1.2946      1.00000
    359       1.9557      1.00000
    360       1.9557      1.00000
    361       3.0837      0.00000
    362       3.0837      0.00000
    363       3.5257      0.00000
    364       3.5257      0.00000
```

The gap goes from 3.0248 − 1.1507 = 1.874 eV to 3.0837 − 1.9557 = 1.128 eV, a change of -0.746 eV. Added to HSE06's gap, that gives 1.41 eV. The spectrum below leaves the coupling out.

#### Which transitions are allowed

A transition's oscillator strength along an axis is f = ΔE |r|² / (ħ²/2m), with r the dipole between its two states, read from VASP's file WAVEDER. It is added up over degenerate levels, for one spin. ħ²/2m is 3.810 eV Å². Here and below, physical constants are CODATA's. V1 is the highest filled band and C1 the lowest empty one. Here a transition counts as allowed if f reaches 0.05 along some axis, as forbidden if it stays under 0.001, and as weak in between. These are the lowest at the points of the further run, among those from at most the 11 highest filled bands to at most the 7 lowest empty ones, with r²SCAN+rVV10's own energies.

At (-0.125, -0.125, 0.25):

| ΔE (eV) | From | To | r² along x, y, z (Å²) | f along x | f along y | f along z | Kind |
| --- | --- | --- | --- | --- | --- | --- | --- |
| 2.213 | V1 (At p 99%) | C1 (At p 47%, Al s 23% and At s 21%) | 0.1522, 0.1424, 0.0001 | 0.0884 | 0.0827 | 0.0001 | allowed |
| 2.392 | V2 (At p 98%) | C1 (At p 47%, Al s 23% and At s 21%) | 0.0195, 0.1043, 0.0065 | 0.0123 | 0.0655 | 0.0041 | allowed |
| 2.512 | V1 (At p 99%) | C2 (At p 51%, Al s 27% and At s 11%) | 0.0498, 0.0062, 0.0011 | 0.0328 | 0.0041 | 0.0007 | weak |
| 2.651 | V1 (At p 99%) | C3 (At p 44%, Al s 25% and At d 13%) | 0.0013, 0.0040, 0.0001 | 0.0009 | 0.0028 | 0.0001 | weak |
| 2.691 | V2 (At p 98%) | C2 (At p 51%, Al s 27% and At s 11%) | 0.0104, 0.0098, 0.0001 | 0.0073 | 0.0069 | 0.0001 | weak |
| 2.756 | V3 (At p 99%) | C1 (At p 47%, Al s 23% and At s 21%) | 0.0313, 0.0033, 0.0044 | 0.0226 | 0.0024 | 0.0032 | weak |
| 2.807 | V1 (At p 99%) | C4 (At p 48%, Al s 25% and At d 12%) | 0.0009, 0.0014, 0.0009 | 0.0007 | 0.0010 | 0.0007 | weak |
| 2.830 | V2 (At p 98%) | C3 (At p 44%, Al s 25% and At d 13%) | 0.0001, 0.0002, 0.0001 | 0.0001 | 0.0001 | 0.0001 | forbidden |
| 2.834 | V4 (At p 99%) | C1 (At p 47%, Al s 23% and At s 21%) | 0.0039, 0.0090, 0.0019 | 0.0029 | 0.0067 | 0.0014 | weak |
| 2.894 | V1 (At p 99%) | C5 (At p 42%, Mg s 18%, Al s 18% and At d 14%) | 0.0004, 0.0004, 0.0008 | 0.0003 | 0.0003 | 0.0006 | forbidden |
| 2.975 | V5 (At p 98%) | C1 (At p 47%, Al s 23% and At s 21%) | 0.0778, 0.1215, 1.0414 | 0.0607 | 0.0949 | 0.8132 | allowed |
| 2.986 | V2 (At p 98%) | C4 (At p 48%, Al s 25% and At d 12%) | 0.0002, 0.0002, 0.0020 | 0.0001 | 0.0002 | 0.0016 | weak |

At Γ:

| ΔE (eV) | From | To | r² along x, y, z (Å²) | f along x | f along y | f along z | Kind |
| --- | --- | --- | --- | --- | --- | --- | --- |
| 1.825 | V1 (At p 99%) | C1 (At p 36%, At s 31% and Al s 23%) | 0.7646, 0.0000, 0.0130 | 0.3663 | 0.0000 | 0.0062 | allowed |
| 1.901 | V2 (At p 99%) | C1 (At p 36%, At s 31% and Al s 23%) | 0.0000, 0.6620, 0.0000 | 0.0000 | 0.3303 | 0.0000 | allowed |
| 2.338 | V1 (At p 99%) | C2 (At p 48%, Al s 27% and At s 14%) | 0.0001, 0.0000, 0.0000 | 0.0000 | 0.0000 | 0.0000 | forbidden |
| 2.395 | V3 (At p 99%) | C1 (At p 36%, At s 31% and Al s 23%) | 0.0045, 0.0004, 0.0033 | 0.0029 | 0.0002 | 0.0021 | weak |
| 2.414 | V2 (At p 99%) | C2 (At p 48%, Al s 27% and At s 14%) | 0.0000, 0.0002, 0.0000 | 0.0000 | 0.0001 | 0.0000 | forbidden |
| 2.486 | V1 (At p 99%) | C3 (At p 34%, Mg s 23%, At d 16% and Al s 15%) | 0.0000, 0.0001, 0.0000 | 0.0000 | 0.0000 | 0.0000 | forbidden |
| 2.550 | V4 (At p 99%) | C1 (At p 36%, At s 31% and Al s 23%) | 0.7179, 0.0000, 0.6359 | 0.4804 | 0.0000 | 0.4255 | allowed |
| 2.562 | V2 (At p 99%) | C3 (At p 34%, Mg s 23%, At d 16% and Al s 15%) | 0.0000, 0.0000, 0.0001 | 0.0000 | 0.0000 | 0.0001 | forbidden |
| 2.572 | V5 (At p 98%) | C1 (At p 36%, At s 31% and Al s 23%) | 1.3603, 0.0007, 1.9046 | 0.9183 | 0.0005 | 1.2857 | allowed |
| 2.611 | V1 (At p 99%) | C4 (At p 44%, Al s 24%, At d 14% and Mg s 11%) | 0.0000, 0.0001, 0.0001 | 0.0000 | 0.0001 | 0.0001 | forbidden |
| 2.652 | V6 (At p 99%) | C1 (At p 36%, At s 31% and Al s 23%) | 0.2995, 0.0028, 0.0017 | 0.2085 | 0.0019 | 0.0012 | allowed |
| 2.683 | V7 (At p 98%) | C1 (At p 36%, At s 31% and Al s 23%) | 2.7814, 0.0170, 1.2590 | 1.9584 | 0.0120 | 0.8865 | allowed |

The lowest transition, at Γ, goes from At p 99% to At p 36%, At s 31% and Al s 23%. It is allowed, with f = 0.366 along x.

#### The spectrum

These are rows of VASP's imaginary part, every 0.1 eV and then every 0.5, on the 4×4×2 mesh, from just under the gap, before any shift.

```
  frequency dependent IMAGINARY DIELECTRIC FUNCTION (independent particle, no local field effects) density-density
     E(ev)      X         Y         Z
    1.600000    0.000000    0.000000    0.000000
    1.700000    0.000000    0.000000    0.000000
    1.800000    0.000000    0.000000    0.000000
    1.900000    0.000004    0.000003    0.000000
    2.000000    0.000830    0.000728    0.000004
    2.100000    0.029998    0.024562    0.000264
    2.200000    0.184186    0.136282    0.002985
    2.300000    0.213131    0.161624    0.014843
    2.400000    0.098757    0.132380    0.055936
    2.500000    0.081307    0.071885    0.047064
    2.600000    0.097512    0.064435    0.031413
    2.700000    0.271410    0.137950    0.061562
    2.800000    0.392512    0.212552    0.080316
    2.900000    0.644778    0.385174    0.503025
    3.000000    1.786860    0.960185    1.507319
    3.100000    2.155845    1.458342    1.376531
    3.200000    1.350162    1.221654    0.842684
    3.300000    1.402424    1.109167    1.071555
    3.400000    2.167349    1.363687    1.677590
    3.500000    2.215640    1.434563    1.852066
    3.600000    1.657094    1.730107    1.754138
    3.700000    1.912947    2.193054    1.729972
    3.800000    2.070418    2.290892    2.083463
    3.900000    2.074286    2.065704    2.378108
    4.000000    2.697128    2.296614    2.670705
    4.100000    3.697836    3.309115    2.864089
    4.200000    3.363462    3.160689    3.713266
    4.300000    2.898144    2.763894    4.636254
    4.400000    3.231046    2.359125    4.839867
    4.500000    3.727575    2.620214    3.983682
    4.600000    3.549665    3.782524    3.958354
    4.700000    3.269346    4.590099    4.612103
    4.800000    4.529733    5.087908    6.267621
    4.900000    6.584615    6.133646    6.884874
    5.000000    7.665208    6.671914    5.921315
    5.100000    7.969169    7.920560    6.402765
    5.200000    7.608037    8.893311    7.896016
    5.300000    8.736867    9.381552    7.498788
    5.400000    8.247531    8.476019    6.721618
    5.500000    7.704955    7.970940    7.183342
    5.600000    7.038173    6.572628    8.162269
    5.700000    7.040463    6.606876    8.912741
    5.800000    7.486386    7.487972    8.657285
    5.900000    6.847537    8.173029    8.277672
    6.000000    6.873001    8.510600    7.916239
    6.100000    7.136148    8.288075    7.117707
    6.200000    6.471080    7.294200    6.797037
    6.300000    5.904167    6.487120    6.251205
    6.400000    5.844689    6.354717    5.957123
    6.500000    5.753746    6.007952    5.992880
    6.600000    6.144937    5.670286    6.172258
    6.700000    6.430703    5.659683    6.493522
    6.800000    6.477151    5.985627    6.715415
    6.900000    6.671137    6.434278    7.072121
    7.000000    6.754527    7.028923    7.765359
    7.100000    6.813399    7.637623    7.843135
    7.200000    6.797104    7.770218    7.724298
    7.300000    7.192581    8.140853    7.782459
    7.400000    7.461675    7.979009    7.967635
    7.500000    7.748437    8.070737    7.872495
    7.600000    7.085364    7.511950    7.920807
    7.700000    6.426717    6.711944    7.779650
    7.800000    6.150762    6.174580    7.461527
    7.900000    5.644372    5.975971    7.101275
    8.000000    5.375343    5.783500    6.639327
    8.100000    5.039452    5.462507    5.766735
    8.200000    4.748264    5.142175    5.119717
    8.300000    4.556124    4.533617    4.503226
    8.400000    4.671637    4.146779    4.021750
    8.500000    4.568048    4.294947    3.830261
    8.600000    4.086109    4.114543    3.552270
    8.700000    3.959948    3.952608    3.288952
    8.800000    3.917108    3.917569    3.080286
    8.900000    3.667891    3.703254    2.992892
    9.000000    3.658783    3.571911    2.921049
    9.100000    3.595363    3.570556    2.786579
    9.200000    3.386169    3.339916    2.713772
    9.300000    3.272597    3.137484    2.717212
    9.400000    3.061275    2.937962    2.727961
    9.500000    2.964806    2.777744    2.695989
    9.600000    2.854948    2.600814    2.562986
    9.700000    2.754929    2.414540    2.478653
    9.800000    2.621228    2.424183    2.510857
    9.900000    2.662972    2.335256    2.548098
   10.000000    2.723963    2.223141    2.479982
   10.100000    2.533835    2.248951    2.420474
   10.200000    2.294585    2.284122    2.439007
   10.300000    2.192724    2.130821    2.345072
   10.400000    2.096761    1.937355    2.175385
   10.500000    2.012919    1.847102    2.043785
   10.600000    1.925050    1.800014    1.916064
   10.700000    1.884039    1.732859    1.799716
   10.800000    1.904882    1.693062    1.746769
   10.900000    1.882049    1.683483    1.681906
   11.000000    1.835767    1.618085    1.572252
   11.100000    1.744355    1.528040    1.489155
   11.200000    1.631245    1.476951    1.383904
   11.300000    1.501334    1.458205    1.279652
   11.400000    1.397753    1.399678    1.215294
   11.500000    1.385424    1.330434    1.177390
   11.600000    1.346420    1.256070    1.144758
   11.700000    1.286778    1.256122    1.123976
   11.800000    1.220556    1.223069    1.082599
   12.000000    1.090455    1.095377    1.020542
   12.500000    0.983915    0.960164    0.905920
   13.000000    0.821991    0.804738    0.828051
   13.500000    0.698514    0.697279    0.678422
   14.000000    0.599546    0.603380    0.618590
   14.500000    0.520447    0.547156    0.569415
   15.000000    0.500078    0.532700    0.504677
   15.500000    0.468383    0.464191    0.453976
   16.000000    0.416736    0.430424    0.444082
   16.500000    0.355325    0.368096    0.410143
   17.000000    0.400160    0.443531    0.489700
   17.500000    0.374174    0.419276    0.392072
   18.000000    0.480392    0.440828    0.429991
   18.500000    0.424199    0.426160    0.416071
   19.000000    0.385799    0.391671    0.381020
   19.500000    0.323825    0.335198    0.353623
   20.000000    0.305999    0.318374    0.302599
   20.500000    0.292342    0.281797    0.296517
   21.000000    0.248315    0.250644    0.243956
   21.500000    0.236084    0.219682    0.218612
   22.000000    0.195442    0.188735    0.180430
   22.500000    0.172289    0.174214    0.157604
```

Every transition under 30 eV was moved up by the 0.330 eV that brings the gap to HSE06's, with its dipole kept, and ε₁ was found again. That takes the mean static permittivity from 5.05 to 4.84, with principal values from 4.81 to 4.90.

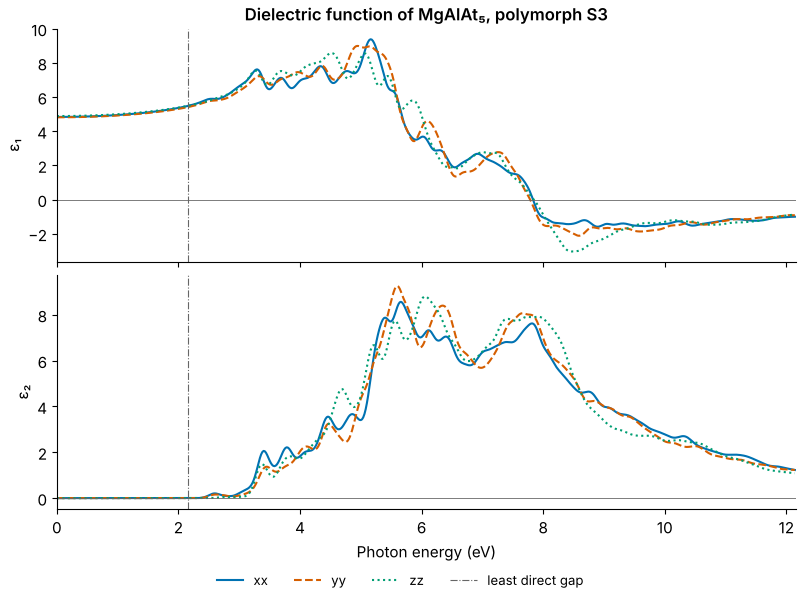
The real (top) and imaginary (bottom) diagonal parts of the dielectric tensor from independent transitions in r²SCAN+rVV10, moved up by 0.33 eV to HSE06's gap, smoothed by 0.05 eV.

The table gives the tensor that results, in the axes above, each value as a mean over 0.02 eV. The complex index is n + ik = √ε, the absorption coefficient is α = 4πk/λ, and the reflectance face on is |(√ε − 1)/(√ε + 1)|². In the table n, k and α are those of the mean of the tensor's diagonal, and R is the mean over its three principal polarisations.

| Energy (eV) | ε₁ xx | ε₁ yy | ε₁ zz | ε₁ xy | ε₁ xz | ε₁ yz | ε₂ xx | ε₂ yy | ε₂ zz | ε₂ xy | ε₂ xz | ε₂ yz | n | k | α (1/µm) | R (%) |
| --- | --- | --- | --- | --- | --- | --- | --- | --- | --- | --- | --- | --- | --- | --- | --- | --- |
| 0.0 | 4.83 | 4.81 | 4.89 | 0.00 | 0.02 | 0.00 | 0.00 | 0.00 | 0.00 | 0.00 | 0.00 | 0.00 | 2.201 | 0.000 | 0.00 | 14.1 |
| 0.5 | 4.86 | 4.84 | 4.91 | 0.00 | 0.02 | 0.00 | 0.00 | 0.00 | 0.00 | 0.00 | 0.00 | 0.00 | 2.207 | 0.000 | 0.00 | 14.2 |
| 1.0 | 4.95 | 4.92 | 4.99 | 0.00 | 0.02 | 0.00 | 0.00 | 0.00 | 0.00 | 0.00 | 0.00 | 0.00 | 2.225 | 0.000 | 0.00 | 14.4 |
| 1.2 | 5.00 | 4.97 | 5.04 | 0.00 | 0.02 | 0.00 | 0.00 | 0.00 | 0.00 | 0.00 | 0.00 | 0.00 | 2.237 | 0.000 | 0.00 | 14.6 |
| 1.3 | 5.03 | 5.00 | 5.07 | 0.00 | 0.02 | 0.00 | 0.00 | 0.00 | 0.00 | 0.00 | 0.00 | 0.00 | 2.243 | 0.000 | 0.00 | 14.7 |
| 1.4 | 5.06 | 5.03 | 5.11 | 0.00 | 0.02 | 0.00 | 0.00 | 0.00 | 0.00 | 0.00 | 0.00 | 0.00 | 2.251 | 0.000 | 0.00 | 14.8 |
| 1.5 | 5.10 | 5.06 | 5.14 | 0.00 | 0.02 | 0.00 | 0.00 | 0.00 | 0.00 | 0.00 | 0.00 | 0.00 | 2.259 | 0.000 | 0.00 | 14.9 |
| 1.6 | 5.14 | 5.10 | 5.18 | 0.00 | 0.02 | 0.00 | 0.00 | 0.00 | 0.00 | 0.00 | 0.00 | 0.00 | 2.268 | 0.000 | 0.00 | 15.1 |
| 1.7 | 5.19 | 5.15 | 5.22 | 0.00 | 0.02 | 0.00 | 0.00 | 0.00 | 0.00 | 0.00 | 0.00 | 0.00 | 2.277 | 0.000 | 0.00 | 15.2 |
| 1.8 | 5.24 | 5.19 | 5.27 | 0.00 | 0.02 | 0.00 | 0.00 | 0.00 | 0.00 | 0.00 | 0.00 | 0.00 | 2.288 | 0.000 | 0.00 | 15.3 |
| 1.9 | 5.30 | 5.25 | 5.32 | 0.00 | 0.02 | 0.00 | 0.00 | 0.00 | 0.00 | 0.00 | 0.00 | 0.00 | 2.300 | 0.000 | 0.00 | 15.5 |
| 2.0 | 5.36 | 5.30 | 5.38 | 0.00 | 0.02 | 0.00 | 0.00 | 0.00 | 0.00 | 0.00 | 0.00 | 0.00 | 2.313 | 0.000 | 0.00 | 15.7 |
| 2.1 | 5.43 | 5.37 | 5.45 | 0.00 | 0.02 | 0.00 | 0.00 | 0.00 | 0.00 | 0.00 | 0.00 | 0.00 | 2.327 | 0.000 | 0.00 | 15.9 |
| 2.2 | 5.52 | 5.44 | 5.52 | 0.00 | 0.02 | 0.00 | 0.00 | 0.00 | 0.00 | 0.00 | 0.00 | 0.00 | 2.343 | 0.000 | 0.00 | 16.1 |
| 2.3 | 5.62 | 5.53 | 5.59 | 0.00 | 0.02 | 0.00 | 0.00 | 0.00 | 0.00 | 0.00 | 0.00 | 0.00 | 2.362 | 0.000 | 0.00 | 16.4 |
| 2.4 | 5.75 | 5.65 | 5.68 | 0.00 | 0.01 | 0.00 | 0.01 | 0.01 | 0.00 | 0.00 | 0.00 | 0.00 | 2.386 | 0.001 | 0.03 | 16.8 |
| 2.5 | 5.91 | 5.78 | 5.78 | 0.01 | 0.00 | 0.00 | 0.12 | 0.09 | 0.00 | 0.00 | -0.01 | 0.00 | 2.413 | 0.015 | 0.37 | 17.1 |
| 2.6 | 5.88 | 5.79 | 5.90 | -0.02 | 0.00 | 0.01 | 0.24 | 0.17 | 0.01 | 0.01 | -0.02 | 0.00 | 2.420 | 0.029 | 0.76 | 17.2 |
| 2.7 | 5.92 | 5.84 | 6.03 | 0.00 | 0.01 | 0.00 | 0.13 | 0.14 | 0.04 | -0.02 | -0.03 | 0.01 | 2.435 | 0.021 | 0.59 | 17.5 |
| 2.8 | 6.11 | 5.93 | 6.13 | 0.01 | 0.01 | 0.00 | 0.09 | 0.10 | 0.06 | 0.00 | -0.03 | -0.01 | 2.461 | 0.016 | 0.47 | 17.8 |
| 2.9 | 6.36 | 6.13 | 6.30 | 0.00 | -0.02 | 0.01 | 0.08 | 0.05 | 0.03 | 0.00 | -0.02 | 0.00 | 2.503 | 0.011 | 0.33 | 18.4 |
| 3.0 | 6.64 | 6.35 | 6.53 | -0.01 | -0.02 | 0.01 | 0.22 | 0.12 | 0.06 | 0.00 | -0.08 | 0.00 | 2.551 | 0.026 | 0.79 | 19.1 |
| 3.1 | 6.86 | 6.58 | 6.82 | -0.01 | 0.01 | 0.01 | 0.36 | 0.18 | 0.06 | 0.00 | -0.07 | 0.00 | 2.599 | 0.039 | 1.21 | 19.8 |
| 3.2 | 7.27 | 6.90 | 7.39 | -0.02 | -0.10 | 0.02 | 0.49 | 0.30 | 0.27 | -0.01 | -0.09 | 0.02 | 2.682 | 0.066 | 2.15 | 20.9 |
| 3.3 | 7.81 | 7.28 | 7.63 | 0.02 | -0.03 | -0.02 | 1.31 | 0.72 | 1.23 | -0.05 | -0.42 | 0.01 | 2.759 | 0.197 | 6.60 | 22.1 |
| 3.4 | 6.93 | 7.10 | 6.77 | 0.09 | 0.46 | 0.02 | 2.31 | 1.38 | 1.58 | 0.02 | -0.31 | 0.02 | 2.654 | 0.331 | 11.40 | 21.2 |
| 3.5 | 6.30 | 6.65 | 6.69 | -0.02 | 0.38 | -0.05 | 1.55 | 1.34 | 0.96 | 0.09 | 0.12 | 0.01 | 2.572 | 0.249 | 8.85 | 19.7 |
| 3.6 | 6.88 | 6.82 | 7.34 | -0.06 | 0.10 | -0.01 | 1.31 | 1.10 | 0.91 | 0.02 | 0.11 | -0.01 | 2.656 | 0.209 | 7.61 | 20.8 |
| 3.7 | 7.26 | 7.11 | 7.58 | -0.05 | 0.11 | -0.03 | 1.92 | 1.27 | 1.54 | -0.03 | -0.07 | -0.02 | 2.720 | 0.290 | 10.89 | 21.9 |
| 3.8 | 6.61 | 7.15 | 7.35 | -0.02 | 0.20 | 0.02 | 2.35 | 1.44 | 1.83 | -0.04 | -0.07 | -0.05 | 2.676 | 0.350 | 13.49 | 21.5 |
| 3.9 | 6.49 | 7.42 | 7.20 | 0.02 | 0.29 | 0.04 | 1.74 | 1.60 | 1.80 | -0.04 | -0.06 | -0.03 | 2.672 | 0.321 | 12.68 | 21.3 |
| 4.0 | 7.02 | 7.48 | 7.47 | 0.01 | 0.38 | 0.04 | 1.80 | 2.07 | 1.67 | 0.00 | 0.08 | 0.01 | 2.728 | 0.338 | 13.71 | 22.1 |
| 4.1 | 7.07 | 7.23 | 7.83 | 0.01 | 0.25 | 0.01 | 2.08 | 2.30 | 1.97 | -0.04 | 0.23 | 0.01 | 2.743 | 0.386 | 16.05 | 22.5 |
| 4.2 | 7.29 | 7.15 | 7.95 | 0.06 | 0.19 | 0.06 | 2.03 | 2.14 | 2.31 | 0.01 | 0.12 | 0.00 | 2.759 | 0.391 | 16.65 | 22.7 |
| 4.3 | 7.82 | 7.69 | 8.01 | 0.01 | 0.32 | 0.02 | 2.45 | 2.13 | 2.61 | 0.05 | 0.15 | 0.07 | 2.832 | 0.423 | 18.45 | 23.8 |
| 4.4 | 7.75 | 7.91 | 8.23 | -0.02 | 0.31 | -0.02 | 3.46 | 3.07 | 2.74 | 0.01 | 0.37 | 0.04 | 2.873 | 0.538 | 23.99 | 24.8 |
| 4.5 | 6.78 | 7.05 | 8.66 | 0.01 | 0.07 | -0.01 | 3.57 | 3.30 | 3.43 | 0.02 | 0.47 | 0.02 | 2.805 | 0.612 | 27.90 | 24.4 |
| 4.6 | 6.88 | 7.02 | 8.44 | -0.05 | -0.13 | -0.03 | 2.95 | 2.83 | 4.38 | 0.02 | 0.30 | 0.02 | 2.795 | 0.606 | 28.26 | 24.2 |
| 4.7 | 7.43 | 7.27 | 7.47 | -0.02 | 0.00 | -0.02 | 3.06 | 2.49 | 4.94 | -0.03 | 0.11 | -0.03 | 2.789 | 0.627 | 29.85 | 24.5 |
| 4.8 | 7.56 | 8.23 | 6.93 | -0.01 | 0.12 | 0.03 | 3.63 | 2.43 | 4.18 | -0.01 | 0.28 | 0.00 | 2.818 | 0.606 | 29.46 | 24.7 |
| 4.9 | 7.29 | 9.04 | 7.59 | -0.03 | -0.07 | -0.01 | 3.68 | 3.39 | 3.90 | -0.03 | 0.43 | 0.01 | 2.894 | 0.632 | 31.37 | 25.7 |
| 5.0 | 7.81 | 8.92 | 8.34 | 0.03 | -0.35 | 0.01 | 3.26 | 4.42 | 4.31 | -0.07 | 0.27 | -0.01 | 2.968 | 0.673 | 34.12 | 26.7 |
| 5.1 | 9.22 | 8.92 | 8.69 | 0.07 | -0.22 | 0.03 | 3.96 | 4.86 | 5.77 | 0.01 | -0.10 | 0.03 | 3.092 | 0.786 | 40.62 | 28.8 |
| 5.2 | 9.46 | 8.94 | 7.42 | 0.04 | 0.10 | -0.03 | 6.07 | 5.91 | 6.90 | 0.07 | 0.09 | 0.01 | 3.104 | 1.014 | 53.44 | 30.6 |
| 5.3 | 8.37 | 8.55 | 6.40 | -0.08 | -0.19 | 0.02 | 7.37 | 6.46 | 6.21 | 0.05 | 0.23 | -0.01 | 3.002 | 1.113 | 59.76 | 30.4 |
| 5.4 | 6.93 | 8.42 | 7.26 | 0.00 | -0.22 | -0.02 | 8.09 | 7.56 | 6.01 | -0.10 | -0.03 | 0.01 | 2.998 | 1.204 | 65.90 | 31.2 |
| 5.5 | 6.33 | 7.62 | 7.11 | 0.06 | -0.17 | 0.04 | 7.45 | 8.57 | 7.57 | 0.03 | -0.17 | -0.02 | 2.963 | 1.327 | 73.96 | 32.1 |
| 5.6 | 6.13 | 5.88 | 5.50 | 0.00 | 0.24 | 0.00 | 8.49 | 9.55 | 7.80 | 0.03 | -0.39 | 0.05 | 2.849 | 1.511 | 85.78 | 33.3 |
| 5.7 | 4.45 | 4.46 | 5.23 | -0.04 | 0.61 | 0.00 | 8.54 | 8.60 | 6.82 | 0.00 | 0.21 | -0.01 | 2.644 | 1.511 | 87.27 | 32.0 |
| 5.8 | 3.80 | 3.71 | 5.78 | 0.04 | 0.12 | 0.02 | 7.86 | 8.27 | 7.00 | -0.02 | 0.58 | 0.02 | 2.581 | 1.494 | 87.81 | 31.6 |
| 5.9 | 3.39 | 3.28 | 5.84 | 0.01 | -0.13 | 0.03 | 7.23 | 6.88 | 7.82 | 0.05 | 0.39 | 0.01 | 2.509 | 1.457 | 87.13 | 30.7 |
| 6.0 | 3.75 | 4.28 | 4.96 | -0.05 | -0.25 | 0.05 | 6.90 | 6.45 | 8.80 | 0.02 | 0.38 | 0.10 | 2.539 | 1.454 | 88.42 | 30.5 |
| 6.1 | 3.49 | 4.70 | 3.72 | -0.02 | -0.43 | -0.09 | 7.45 | 7.23 | 8.78 | -0.01 | 0.05 | 0.13 | 2.524 | 1.550 | 95.80 | 31.9 |
| 6.2 | 2.77 | 4.25 | 2.96 | -0.04 | -0.02 | -0.18 | 7.04 | 7.98 | 8.39 | -0.01 | -0.18 | -0.01 | 2.430 | 1.606 | 100.90 | 32.3 |
| 6.3 | 2.97 | 3.44 | 2.32 | -0.02 | 0.16 | -0.02 | 6.81 | 8.41 | 8.07 | -0.06 | 0.25 | -0.16 | 2.366 | 1.640 | 104.72 | 32.5 |
| 6.4 | 2.59 | 2.42 | 1.85 | 0.01 | -0.28 | 0.06 | 7.15 | 8.40 | 7.31 | -0.04 | 0.35 | 0.02 | 2.263 | 1.683 | 109.19 | 32.8 |
| 6.5 | 1.85 | 1.38 | 1.92 | 0.05 | -0.28 | -0.03 | 6.72 | 7.73 | 6.87 | -0.06 | -0.03 | -0.02 | 2.124 | 1.673 | 110.19 | 32.3 |
| 6.6 | 1.95 | 1.37 | 1.76 | 0.09 | -0.06 | 0.03 | 5.97 | 6.62 | 6.45 | 0.04 | 0.04 | 0.00 | 2.033 | 1.561 | 104.44 | 30.1 |
| 6.7 | 2.23 | 1.65 | 2.08 | 0.00 | -0.10 | -0.02 | 5.87 | 6.38 | 5.98 | 0.04 | 0.10 | 0.02 | 2.047 | 1.484 | 100.78 | 28.7 |
| 6.8 | 2.41 | 1.61 | 2.43 | 0.00 | -0.11 | 0.00 | 5.75 | 6.11 | 5.97 | 0.03 | 0.16 | -0.03 | 2.058 | 1.444 | 99.51 | 28.1 |
| 6.9 | 2.74 | 1.81 | 2.66 | 0.00 | -0.26 | 0.06 | 5.98 | 5.75 | 6.11 | 0.02 | 0.14 | 0.01 | 2.099 | 1.416 | 99.02 | 27.8 |
| 7.0 | 2.55 | 2.23 | 2.81 | -0.03 | -0.23 | 0.02 | 6.42 | 5.65 | 6.38 | 0.04 | -0.04 | 0.11 | 2.143 | 1.435 | 101.84 | 28.2 |
| 7.1 | 2.31 | 2.60 | 2.69 | -0.05 | -0.03 | -0.13 | 6.45 | 5.89 | 6.70 | -0.04 | -0.01 | 0.10 | 2.163 | 1.466 | 105.51 | 28.8 |
| 7.2 | 2.18 | 2.75 | 2.78 | 0.03 | -0.06 | -0.17 | 6.61 | 6.29 | 6.88 | -0.03 | 0.28 | -0.08 | 2.196 | 1.501 | 109.56 | 29.6 |
| 7.3 | 1.97 | 2.81 | 2.55 | 0.00 | -0.50 | -0.02 | 6.73 | 6.81 | 7.63 | 0.01 | 0.27 | -0.20 | 2.226 | 1.585 | 117.26 | 31.1 |
| 7.4 | 1.66 | 2.42 | 1.80 | 0.00 | -0.54 | 0.16 | 6.84 | 7.53 | 7.86 | 0.01 | -0.18 | -0.06 | 2.193 | 1.689 | 126.68 | 32.8 |
| 7.5 | 1.49 | 1.78 | 1.31 | -0.02 | -0.30 | 0.07 | 6.76 | 7.72 | 7.76 | -0.04 | -0.31 | 0.10 | 2.132 | 1.738 | 132.10 | 33.5 |
| 7.6 | 1.47 | 1.32 | 1.08 | 0.11 | -0.10 | -0.08 | 7.03 | 8.05 | 7.71 | -0.03 | -0.32 | 0.04 | 2.121 | 1.791 | 137.97 | 34.4 |
| 7.7 | 1.01 | 0.49 | 0.69 | -0.01 | -0.02 | -0.01 | 7.38 | 8.03 | 7.93 | 0.16 | -0.08 | -0.08 | 2.067 | 1.882 | 146.91 | 36.1 |
| 7.8 | 0.38 | -0.04 | 0.19 | -0.14 | -0.30 | 0.07 | 7.68 | 8.03 | 7.87 | -0.05 | -0.15 | 0.00 | 2.005 | 1.961 | 155.00 | 37.7 |
| 7.9 | -0.75 | -1.02 | -0.23 | 0.04 | -0.10 | -0.02 | 7.42 | 7.77 | 7.93 | -0.07 | -0.40 | 0.09 | 1.879 | 2.050 | 164.14 | 39.9 |
| 8.0 | -1.07 | -1.54 | -0.90 | 0.04 | 0.07 | -0.09 | 6.56 | 6.95 | 7.86 | -0.01 | -0.32 | -0.07 | 1.739 | 2.048 | 166.03 | 40.6 |
| 8.1 | -1.21 | -1.56 | -1.48 | 0.05 | 0.20 | 0.08 | 6.28 | 6.30 | 7.56 | 0.04 | -0.22 | -0.05 | 1.650 | 2.035 | 167.04 | 40.8 |
| 8.2 | -1.39 | -1.50 | -2.00 | -0.03 | 0.17 | 0.04 | 5.75 | 6.01 | 7.22 | 0.08 | -0.04 | 0.05 | 1.566 | 2.020 | 167.90 | 41.2 |
| 8.3 | -1.38 | -1.63 | -2.57 | -0.08 | 0.07 | -0.02 | 5.46 | 5.85 | 6.82 | 0.00 | -0.04 | 0.03 | 1.494 | 2.022 | 170.14 | 41.8 |
| 8.4 | -1.46 | -1.83 | -3.04 | -0.06 | 0.11 | 0.00 | 5.13 | 5.56 | 6.01 | -0.07 | -0.08 | 0.01 | 1.386 | 2.008 | 170.93 | 42.8 |
| 8.5 | -1.42 | -2.00 | -3.04 | 0.03 | 0.17 | -0.02 | 4.83 | 5.25 | 5.29 | -0.08 | 0.02 | 0.00 | 1.304 | 1.964 | 169.17 | 43.0 |
| 8.6 | -1.28 | -2.18 | -3.01 | 0.06 | 0.09 | 0.02 | 4.58 | 4.74 | 4.70 | -0.03 | 0.14 | -0.01 | 1.222 | 1.911 | 166.56 | 43.1 |
| 8.7 | -1.16 | -1.87 | -2.79 | 0.06 | -0.04 | -0.02 | 4.64 | 4.19 | 4.14 | 0.03 | 0.18 | 0.05 | 1.183 | 1.828 | 161.18 | 41.9 |
| 8.8 | -1.44 | -1.57 | -2.52 | 0.01 | -0.22 | -0.06 | 4.64 | 4.25 | 3.88 | 0.06 | 0.09 | -0.03 | 1.182 | 1.801 | 160.64 | 41.2 |
| 8.9 | -1.65 | -1.71 | -2.43 | -0.03 | -0.17 | 0.03 | 4.23 | 4.20 | 3.65 | 0.02 | -0.14 | -0.04 | 1.126 | 1.788 | 161.29 | 41.9 |
| 9.0 | -1.43 | -1.68 | -2.29 | 0.01 | -0.01 | 0.02 | 3.95 | 3.99 | 3.36 | 0.01 | -0.10 | 0.02 | 1.090 | 1.727 | 157.57 | 41.0 |
| 9.1 | -1.45 | -1.65 | -2.10 | -0.04 | -0.07 | -0.03 | 3.97 | 3.94 | 3.14 | 0.03 | -0.03 | 0.03 | 1.081 | 1.703 | 157.09 | 40.6 |
| 9.2 | -1.48 | -1.77 | -1.88 | -0.03 | -0.10 | -0.05 | 3.72 | 3.79 | 3.00 | -0.04 | -0.15 | -0.02 | 1.046 | 1.674 | 156.11 | 40.4 |
| 9.3 | -1.38 | -1.69 | -1.77 | 0.02 | 0.04 | -0.01 | 3.66 | 3.57 | 2.96 | -0.04 | -0.16 | -0.04 | 1.036 | 1.639 | 154.48 | 39.6 |
| 9.4 | -1.44 | -1.69 | -1.68 | 0.04 | 0.06 | 0.01 | 3.63 | 3.58 | 2.82 | 0.00 | -0.08 | -0.03 | 1.026 | 1.630 | 155.29 | 39.5 |
| 9.5 | -1.54 | -1.85 | -1.54 | 0.02 | 0.04 | 0.02 | 3.46 | 3.44 | 2.73 | 0.04 | -0.07 | -0.03 | 0.991 | 1.619 | 155.93 | 39.9 |
| 9.6 | -1.54 | -1.88 | -1.42 | -0.04 | 0.06 | 0.02 | 3.32 | 3.19 | 2.72 | 0.03 | -0.09 | 0.00 | 0.965 | 1.594 | 155.10 | 39.7 |
| 9.7 | -1.57 | -1.85 | -1.36 | -0.01 | 0.09 | 0.00 | 3.12 | 2.99 | 2.73 | -0.04 | -0.07 | 0.01 | 0.937 | 1.572 | 154.57 | 39.7 |
| 9.8 | -1.48 | -1.80 | -1.38 | 0.03 | 0.12 | 0.01 | 2.98 | 2.83 | 2.71 | 0.00 | -0.01 | 0.00 | 0.917 | 1.548 | 153.75 | 39.6 |
| 9.9 | -1.46 | -1.77 | -1.40 | 0.01 | 0.07 | 0.01 | 2.89 | 2.65 | 2.60 | 0.02 | 0.09 | 0.01 | 0.889 | 1.527 | 153.22 | 39.8 |
| 10.0 | -1.44 | -1.66 | -1.31 | -0.01 | -0.05 | -0.02 | 2.78 | 2.45 | 2.49 | 0.03 | 0.03 | 0.01 | 0.865 | 1.489 | 150.88 | 39.3 |
| 10.1 | -1.39 | -1.50 | -1.21 | -0.04 | 0.00 | -0.03 | 2.65 | 2.42 | 2.50 | 0.02 | -0.08 | -0.02 | 0.867 | 1.455 | 148.99 | 38.1 |
| 10.2 | -1.26 | -1.52 | -1.21 | -0.02 | 0.09 | 0.00 | 2.63 | 2.38 | 2.53 | -0.04 | -0.04 | -0.04 | 0.870 | 1.444 | 149.30 | 37.7 |
| 10.3 | -1.31 | -1.44 | -1.27 | 0.01 | 0.08 | 0.03 | 2.73 | 2.24 | 2.51 | -0.01 | 0.01 | -0.02 | 0.864 | 1.445 | 150.87 | 38.0 |
| 10.4 | -1.52 | -1.32 | -1.29 | 0.00 | 0.06 | 0.04 | 2.61 | 2.23 | 2.43 | -0.01 | 0.04 | 0.01 | 0.840 | 1.443 | 152.10 | 38.5 |
| 10.5 | -1.53 | -1.34 | -1.30 | 0.01 | 0.03 | 0.02 | 2.35 | 2.29 | 2.43 | -0.01 | 0.03 | 0.03 | 0.820 | 1.437 | 152.92 | 39.0 |
| 10.6 | -1.43 | -1.47 | -1.41 | 0.01 | 0.05 | -0.01 | 2.21 | 2.19 | 2.38 | 0.01 | 0.03 | 0.02 | 0.788 | 1.435 | 154.16 | 40.0 |
| 10.7 | -1.38 | -1.47 | -1.48 | 0.00 | 0.03 | -0.02 | 2.12 | 1.99 | 2.23 | 0.01 | 0.06 | 0.01 | 0.747 | 1.415 | 153.43 | 40.9 |
| 10.8 | -1.32 | -1.36 | -1.47 | -0.01 | 0.01 | 0.01 | 2.04 | 1.86 | 2.09 | 0.01 | 0.06 | -0.01 | 0.722 | 1.381 | 151.16 | 40.7 |
| 10.9 | -1.28 | -1.29 | -1.47 | -0.01 | -0.02 | 0.00 | 1.96 | 1.82 | 1.96 | 0.00 | 0.07 | 0.03 | 0.704 | 1.358 | 150.01 | 40.7 |
| 11.0 | -1.19 | -1.25 | -1.42 | -0.01 | -0.06 | -0.03 | 1.88 | 1.75 | 1.82 | 0.00 | 0.04 | 0.00 | 0.686 | 1.325 | 147.73 | 40.3 |
| 11.1 | -1.14 | -1.18 | -1.35 | -0.01 | -0.05 | -0.01 | 1.90 | 1.69 | 1.76 | -0.01 | 0.00 | -0.02 | 0.686 | 1.301 | 146.31 | 39.5 |
| 11.2 | -1.15 | -1.13 | -1.34 | -0.01 | -0.02 | 0.00 | 1.89 | 1.69 | 1.71 | -0.02 | 0.00 | -0.02 | 0.682 | 1.294 | 146.84 | 39.5 |
| 11.3 | -1.19 | -1.16 | -1.33 | 0.01 | -0.02 | 0.01 | 1.86 | 1.65 | 1.61 | -0.03 | 0.01 | -0.01 | 0.661 | 1.291 | 147.84 | 40.3 |
| 11.4 | -1.24 | -1.15 | -1.30 | 0.03 | -0.02 | 0.01 | 1.78 | 1.55 | 1.51 | -0.01 | 0.00 | 0.01 | 0.632 | 1.276 | 147.39 | 41.1 |
| 11.5 | -1.25 | -1.08 | -1.27 | 0.03 | -0.02 | -0.01 | 1.66 | 1.48 | 1.42 | 0.00 | 0.02 | 0.01 | 0.607 | 1.252 | 145.96 | 41.5 |
| 11.6 | -1.23 | -1.04 | -1.21 | 0.03 | -0.05 | -0.01 | 1.54 | 1.47 | 1.31 | 0.03 | 0.01 | -0.01 | 0.586 | 1.227 | 144.22 | 41.8 |
| 11.7 | -1.15 | -1.04 | -1.12 | -0.01 | -0.05 | 0.00 | 1.42 | 1.42 | 1.23 | 0.04 | -0.02 | -0.01 | 0.568 | 1.194 | 141.65 | 41.6 |
| 11.8 | -1.06 | -1.03 | -1.04 | -0.02 | -0.03 | 0.01 | 1.39 | 1.36 | 1.19 | 0.01 | -0.05 | 0.00 | 0.563 | 1.166 | 139.48 | 40.9 |
| 11.9 | -1.05 | -0.98 | -0.98 | -0.01 | 0.01 | 0.00 | 1.37 | 1.27 | 1.15 | 0.00 | -0.05 | 0.00 | 0.552 | 1.145 | 138.11 | 40.7 |
| 12.0 | -1.03 | -0.91 | -0.93 | -0.01 | 0.01 | -0.01 | 1.30 | 1.25 | 1.13 | -0.01 | -0.01 | 0.00 | 0.548 | 1.121 | 136.29 | 40.0 |
| 12.1 | -1.01 | -0.92 | -0.89 | 0.00 | 0.01 | 0.00 | 1.25 | 1.24 | 1.09 | -0.01 | -0.02 | -0.02 | 0.538 | 1.110 | 136.07 | 40.2 |
| 12.5 | -0.77 | -0.78 | -0.75 | 0.00 | -0.02 | 0.00 | 1.02 | 1.00 | 0.98 | -0.01 | -0.01 | 0.01 | 0.497 | 1.006 | 127.39 | 38.9 |
| 13.0 | -0.67 | -0.63 | -0.54 | -0.01 | 0.01 | 0.00 | 0.94 | 0.88 | 0.88 | 0.00 | -0.04 | -0.01 | 0.488 | 0.923 | 121.68 | 36.3 |
| 13.5 | -0.54 | -0.48 | -0.47 | 0.01 | 0.03 | 0.00 | 0.76 | 0.77 | 0.77 | -0.01 | 0.02 | 0.01 | 0.458 | 0.840 | 114.87 | 35.3 |
| 14.0 | -0.39 | -0.36 | -0.32 | 0.00 | -0.01 | -0.01 | 0.67 | 0.63 | 0.67 | -0.01 | 0.01 | 0.00 | 0.442 | 0.745 | 105.72 | 32.9 |
| 14.5 | -0.26 | -0.23 | -0.23 | 0.00 | -0.01 | 0.00 | 0.57 | 0.58 | 0.57 | 0.00 | 0.00 | 0.00 | 0.435 | 0.655 | 96.32 | 30.1 |
| 15.0 | -0.13 | -0.12 | -0.13 | 0.00 | -0.01 | 0.00 | 0.51 | 0.55 | 0.53 | -0.01 | 0.00 | 0.00 | 0.460 | 0.581 | 88.31 | 25.5 |
| 15.5 | -0.04 | -0.05 | -0.05 | 0.00 | 0.01 | 0.00 | 0.49 | 0.51 | 0.50 | 0.01 | -0.01 | 0.00 | 0.477 | 0.522 | 82.03 | 22.2 |
| 16.0 | 0.01 | 0.02 | 0.05 | 0.01 | 0.00 | 0.00 | 0.44 | 0.43 | 0.45 | 0.00 | 0.00 | -0.01 | 0.485 | 0.454 | 73.64 | 19.5 |
| 16.5 | 0.09 | 0.09 | 0.13 | 0.00 | 0.00 | 0.00 | 0.39 | 0.40 | 0.44 | 0.00 | 0.00 | 0.00 | 0.514 | 0.400 | 66.90 | 16.2 |
| 17.0 | 0.21 | 0.23 | 0.24 | 0.00 | 0.01 | 0.00 | 0.36 | 0.38 | 0.46 | 0.00 | 0.00 | 0.00 | 0.589 | 0.341 | 58.77 | 10.9 |
| 17.5 | 0.24 | 0.25 | 0.15 | 0.00 | 0.01 | 0.00 | 0.40 | 0.46 | 0.45 | 0.00 | -0.01 | 0.00 | 0.591 | 0.370 | 65.61 | 11.5 |
| 18.0 | 0.33 | 0.28 | 0.24 | 0.00 | 0.01 | 0.00 | 0.40 | 0.44 | 0.38 | 0.01 | 0.01 | 0.00 | 0.624 | 0.326 | 59.53 | 9.1 |
| 18.5 | 0.27 | 0.28 | 0.27 | 0.00 | 0.00 | 0.00 | 0.50 | 0.43 | 0.43 | 0.00 | 0.00 | 0.00 | 0.633 | 0.358 | 67.17 | 9.4 |
| 19.0 | 0.25 | 0.25 | 0.26 | 0.00 | 0.00 | 0.00 | 0.42 | 0.42 | 0.39 | 0.00 | 0.00 | 0.00 | 0.606 | 0.338 | 65.13 | 10.0 |
| 19.5 | 0.25 | 0.26 | 0.28 | 0.00 | 0.00 | 0.00 | 0.37 | 0.37 | 0.38 | 0.00 | -0.01 | 0.00 | 0.598 | 0.312 | 61.62 | 9.8 |
| 20.0 | 0.30 | 0.29 | 0.28 | 0.00 | -0.01 | 0.00 | 0.32 | 0.33 | 0.34 | 0.00 | 0.00 | 0.00 | 0.603 | 0.272 | 55.05 | 8.7 |
| 20.5 | 0.33 | 0.31 | 0.31 | 0.00 | 0.00 | 0.00 | 0.30 | 0.31 | 0.29 | 0.00 | 0.00 | 0.00 | 0.612 | 0.244 | 50.78 | 7.9 |
| 21.0 | 0.32 | 0.32 | 0.30 | 0.00 | 0.00 | 0.00 | 0.26 | 0.27 | 0.26 | 0.00 | 0.00 | 0.00 | 0.603 | 0.220 | 46.84 | 7.9 |
| 21.5 | 0.36 | 0.33 | 0.34 | 0.00 | 0.00 | 0.00 | 0.26 | 0.24 | 0.23 | 0.00 | 0.00 | 0.00 | 0.619 | 0.196 | 42.68 | 6.9 |
| 22.0 | 0.36 | 0.36 | 0.35 | 0.00 | -0.01 | 0.00 | 0.22 | 0.20 | 0.20 | 0.00 | 0.00 | 0.00 | 0.620 | 0.168 | 37.39 | 6.5 |
| 22.5 | 0.39 | 0.38 | 0.38 | 0.00 | 0.00 | 0.00 | 0.19 | 0.18 | 0.17 | 0.00 | 0.00 | 0.00 | 0.635 | 0.141 | 32.14 | 5.7 |
| 23.0 | 0.41 | 0.40 | 0.41 | 0.00 | 0.00 | 0.00 | 0.17 | 0.16 | 0.15 | 0.00 | 0.00 | 0.00 | 0.648 | 0.123 | 28.76 | 5.1 |

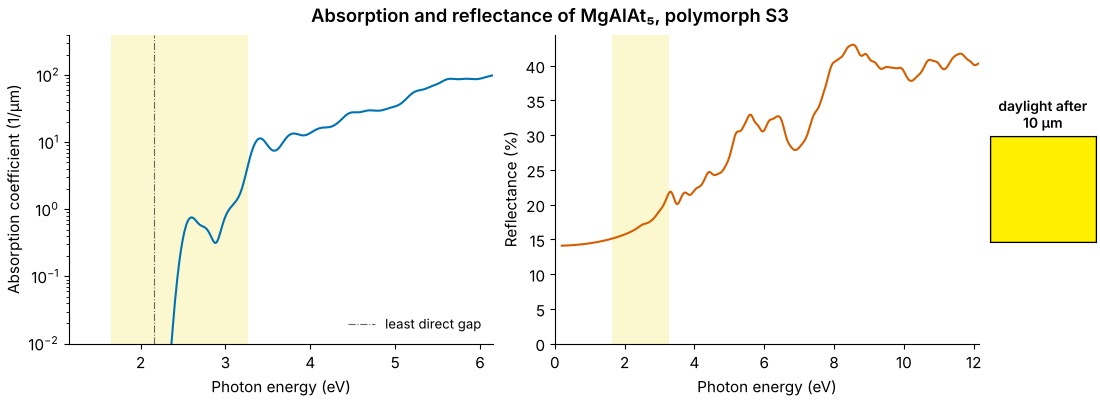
The absorption coefficient of the mean permittivity (left), and the reflectance face on as a mean over polarisations, smoothed by 0.05 eV (middle), moved up by 0.33 eV to HSE06's gap. Yellow marks the visible range. The square is the colour of daylight after 10 µm of the crystal, with no loss to reflection.

Daylight that has passed 10 µm of the crystal has the CIELAB coordinates L* 94, a* -10, b* 128, which is yellow. With no shift it has L* 53, a* 78, b* 80, which is red. Daylight and the eye are the CIE's standards, D65 and the observer of 1931.

These are the most prominent peaks of the mean ε₂ between bands below 12 eV, after smoothing by 0.1 eV. The shares are those of the transitions within 0.25 eV of each, by the shells on which they start and end.

| Energy (eV) | ε₂ | Largest shares |
| --- | --- | --- |
| 5.62 | 8.15 | At p → At p 37%, At p → At d 16% and At p → Al p 12% |
| 7.76 | 7.76 | At p → At d 33%, At p → At p 30% and At p → Mg p 9% |

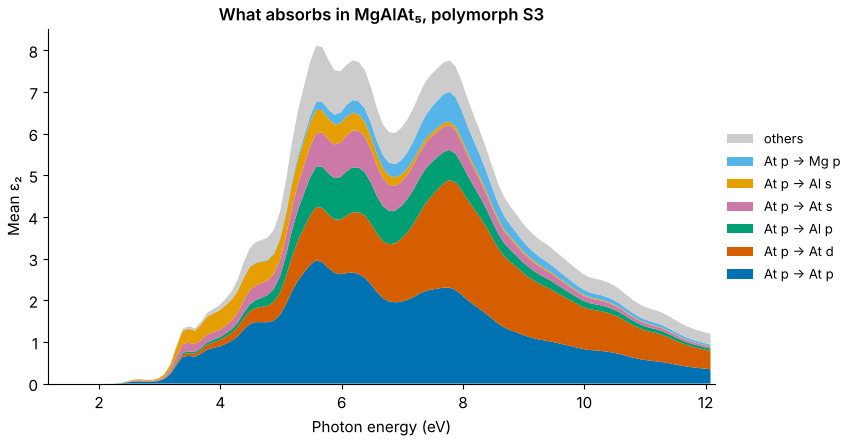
The mean ε₂, moved up by 0.33 eV to HSE06's gap, smoothed by 0.1 eV and split by the shells on which its transitions start and end. The shares are those at the coarser mesh's points, by the states' weights in the atoms' spheres.

#### Energy loss and films

A fast electron loses energy in proportion to −Im(1/ε), which peaks at a plasmon, where ε₁ passes through zero. A peak at which ε₁ stays far from zero comes from transitions between bands, and the main plasmon can lie above the range shown. Local fields, which are left out, move such peaks, and transitions above 30 eV count here only by their static part.

A free-standing film of thickness d passes the share |(1 − r²) e^(iδ) / (1 − r² e^(2iδ))|² of the light, with r = (√ε − 1)/(√ε + 1) and δ = 2π √ε d/λ. The table gives it in %, for the mean permittivity.

| Wavelength (nm) | 50 nm | 200 nm | 1000 nm |
| --- | --- | --- | --- |
| 193 | 0.3 | 0.0 | 0.0 |
| 248 | 10.3 | 0.1 | 0.0 |
| 355 | 40.7 | 11.1 | 0.0 |
| 405 | 48.5 | 39.6 | 22.0 |
| 486 | 48.7 | 83.6 | 43.0 |
| 589 | 55.3 | 54.2 | 92.8 |
| 656 | 59.2 | 55.9 | 99.9 |
| 1064 | 76.9 | 84.4 | 78.3 |
| 1550 | 87.2 | 57.5 | 87.6 |
| 2500 | 94.6 | 61.9 | 74.2 |

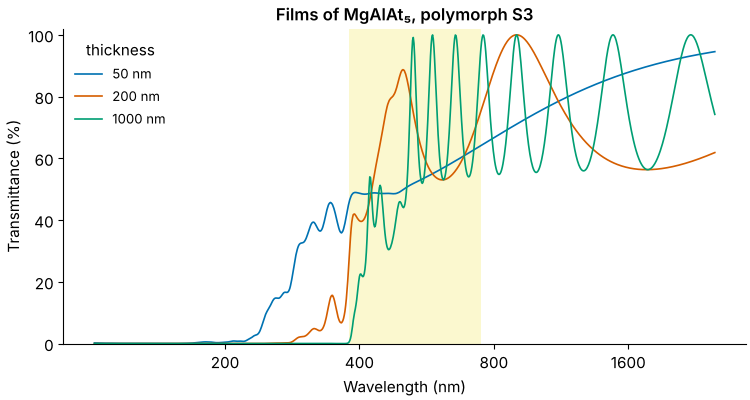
The transmittance of free-standing films of fine grains, with their interference fringes, moved up by 0.33 eV to HSE06's gap. Yellow marks the visible range.

#### Refractive index

Under the gap the principal indices are the roots of the tensor's eigenvalues, and the birefringence is the greatest less the least. The lattice's part, which lowers the index in the infrared, is left out.

| Wavelength (nm) | Least | Middle | Greatest | Mean | Birefringence |
| --- | --- | --- | --- | --- | --- |
| 656 | 2.289 | 2.298 | 2.309 | 2.299 | 0.020 |
| 1064 | 2.227 | 2.231 | 2.246 | 2.235 | 0.019 |
| 1550 | 2.209 | 2.212 | 2.228 | 2.216 | 0.019 |
| 2500 | 2.200 | 2.203 | 2.218 | 2.207 | 0.019 |
| 5000 | 2.195 | 2.198 | 2.214 | 2.202 | 0.019 |

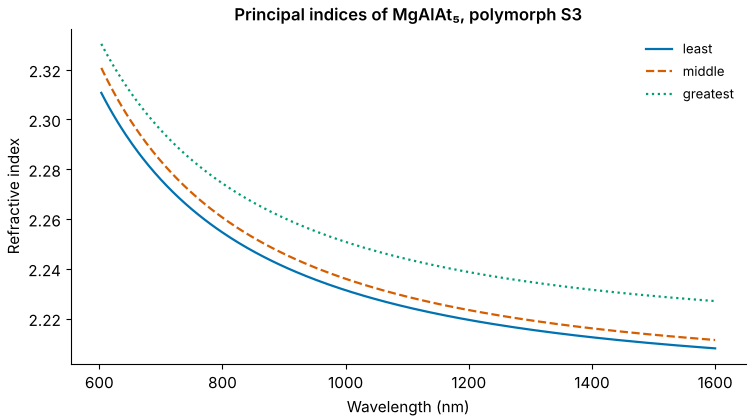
The three principal refractive indices where the crystal doesn't absorb by direct transitions, moved up by 0.33 eV to HSE06's gap. The lattice's part is left out.

Up to 1.62 eV the mean permittivity fits Sellmeier's form n² = 2.4592 + 2.3854 λ²/(λ² − 0.06667), with λ in µm, and misses by 4.4e-05 as a root mean square. From it come the group index, n − λ dn/dλ, and the dispersion of the group velocity, λ³/(2πc²) d²n/dλ². The lattice's part, which turns the dispersion negative in the infrared, is left out.

| Wavelength (nm) | Index | Group index | Dispersion (fs²/mm) |
| --- | --- | --- | --- |
| 1064 | 2.235 | 2.306 | 430 |
| 1550 | 2.216 | 2.248 | 269 |
| 2500 | 2.207 | 2.219 | 158 |

#### Excitons

The band structure's run gave the edges' curvatures along x, y and z, as inverse masses in units of the free electron's: 2.971, 0.525, 0.000 for holes and 4.850, 4.756, 3.643 for electrons. Their means are 1.165 and 4.416, so the reduced mass is μ = 1/(1.165 + 4.416) = 0.179. With the electronic permittivity ε = 4.84, the hydrogen model binds an exciton by 13.606 eV × μ/ε² = 104 meV, at a radius of 0.529 Å × ε/μ = 14.3 Å. The model leaves out the masses' anisotropy, and the lattice's own screening, which would lower the binding. kT at 300 K is 25.9 meV.

#### As a solar absorber

A film of thickness d with a mirror behind it absorbs the share 1 − exp(−2αd) of each energy in the standard spectrum AM1.5G (ASTM G173, 1000 W/m²), which gives its short-circuit current J. Its dark current is taken as the emission of a perfect absorber with its gap of 2.1553 eV, without spin–orbit coupling, at 300 K: J₀ = 2πq (kT)³ (x² + 2x + 2) exp(−x)/(h³c²) = 1.21e-30 mA/cm², with q the electron's charge and x the gap over kT. So a weak edge lowers the current, and isn't allowed to raise the open-circuit voltage, V = kT ln(J/J₀ + 1)/q. The efficiency is the greatest power on the diode's curve, J × V × the fill factor, over the sunlight's. All the sunlight above the gap would give 11.4 mA/cm² and 19.5%, which is Shockley and Queisser's limit. Defects, reflection and transport are left out.

| Thickness (nm) | J (mA/cm²) | Share of the light above the gap (%) | V (V) | Fill factor | Efficiency (%) |
| --- | --- | --- | --- | --- | --- |
| 50 | 0.94 | 8 | 1.779 | 0.925 | 1.6 |
| 100 | 1.51 | 13 | 1.792 | 0.925 | 2.5 |
| 200 | 2.25 | 20 | 1.802 | 0.926 | 3.7 |
| 500 | 3.66 | 32 | 1.814 | 0.926 | 6.1 |
| 1000 | 5.03 | 44 | 1.823 | 0.926 | 8.5 |
| 2000 | 6.29 | 55 | 1.828 | 0.927 | 10.7 |
| 5000 | 7.21 | 63 | 1.832 | 0.927 | 12.2 |

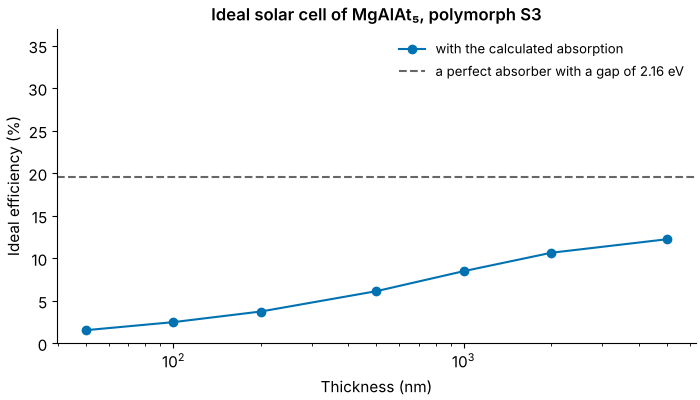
An ideal solar cell's efficiency against the film's thickness, with two passes of the light and a perfect absorber's dark current.

#### Error bars

Each value was found again from the coarser mesh's spectrum, and with the gap raised by its own error bar. Its error bar is the root of the sum of the two changes' squares. That covers the sampling of the Brillouin zone alone. The last column has each value with r²SCAN+rVV10's own gap, and so shows how much it hangs on the functional. Neither covers excitons, local fields or the lattice's motion.

|  | Finer mesh | Coarser mesh | Gap raised by its error bar | ± | With no shift |
| --- | --- | --- | --- | --- | --- |
| Mean electronic permittivity after the shift | 4.844 | 4.840 | 4.841 | 0.005 | 5.053 |
| Least principal permittivity | 4.813 | 4.788 | 4.810 | 0.025 | 5.018 |
| Greatest principal permittivity | 4.896 | 4.933 | 4.892 | 0.038 | 5.106 |
| Mean index at 1064 nm | 2.2347 | 2.2336 | 2.2338 | 0.0013 | 2.2887 |
| Birefringence at 1064 nm without local fields | 0.0193 | 0.0350 | 0.0193 | 0.0157 | 0.0202 |
| Energy at which absorption first reaches 1 per µm (eV) | 3.045 | 2.650 | 3.049 | 0.395 | 2.748 |
| Absorption 0.5 eV above the least direct gap (1/µm) | 0.67 | 1.06 | 0.67 | 0.39 | 0.58 |
| Absorption 1 eV above the least direct gap (1/µm) | 1.54 | 1.99 | 1.54 | 0.45 | 1.36 |
| Ideal solar efficiency of a 500 nm film (%) | 6.14 | 5.74 | 6.09 | 0.40 | 9.02 |
| Ideal solar efficiency of a 2 µm film (%) | 10.65 | 8.96 | 10.57 | 1.69 | 15.07 |
| Solar limit of a perfect absorber with the same gap (%) | 19.52 | 19.52 | 19.40 | 0.11 | 26.65 |
| Reflectance at 589 nm (%) | 15.92 | 15.90 | 15.91 | 0.03 | 17.22 |

The error bar of HSE06's gaps is the 0.0054 eV between its two meshes, and covers the mesh alone.

#### Limits

The shift rests on HSE06. Another hybrid can give another gap, which the error bars don't cover.

Local fields differ between the axes, so they can change the birefringence by far more than its error bar here. A self-consistent response to a field includes them, and this spectrum doesn't.

Gaussians at a few k-points give the absorption just above the edge as separate bumps, and what they spill under the least direct gap is cut from ε₂ but kept in ε₁. So the onset and any thin film's efficiency are rough.

```

mean electronic permittivity after the shift: 4.84 + 0.06 = 4.90, not 4.84 (1% more)
mean index at 1064 nm: 2.248, not 2.235 (0.6% more)
local fields are still left out, and the other values, tables and pictures keep the first bands
wall time: 1617 s on 16 CPU cores (AMD EPYC)
```

Further known sources of error: the limited number of empty bands.

## Carrier masses of MgAlAt5 (S3)

The bands are VASP's, in r²SCAN, with a Hubbard U where the polymorph has one.

The values are those of state S3, which stands for the polymorph.

### The bands

The cell, in Å, is the one relaxed in r²SCAN+rVV10, with 28 atoms. Tensors below are in its Cartesian frame, directions in square brackets are the nearest short multiples of its vectors, within 8°, and k-points are fractions of its reciprocal vectors.

```
    7.3942     0.0047    -0.0211
   -0.0058     8.7242     0.0024
   -3.7342    -2.2052    17.9344
```

The density was found in r²SCAN without spin–orbit coupling, in VASP, with plane waves to 500 eV on a 4×3×2 mesh. rVV10, which serves the forces, is left out.

VASP printed these iterations, with the energy, its change and the residuals:

```
       N       E                     dE             d eps       ncg     rms          rms(c)
DAV:   1    -0.125938381523E+04   -0.12594E+04   -0.62301E+00  7968   0.111E+01    0.281E+00
DAV:   2    -0.125928981015E+04    0.94005E-01   -0.70691E-01 10288   0.442E+00    0.203E+00
DAV:   3    -0.125928419300E+04    0.56172E-02   -0.34584E-01  9480   0.209E+00    0.682E-01
DAV:   4    -0.125928060373E+04    0.35893E-02   -0.68559E-02  9472   0.150E+00    0.738E-01
DAV:   5    -0.125928177850E+04   -0.11748E-02   -0.10658E-02  9824   0.648E-01    0.592E-01
DAV:   6    -0.125928169088E+04    0.87618E-04   -0.21566E-03  9168   0.254E-01    0.420E-01
DAV:   7    -0.125928181773E+04   -0.12685E-03   -0.10761E-03  7576   0.289E-01    0.460E-01
DAV:   8    -0.125928167932E+04    0.13841E-03   -0.43903E-04  6304   0.174E-01    0.949E-02
DAV:   9    -0.125928167235E+04    0.69651E-05   -0.61590E-05  3680   0.703E-02    0.781E-02
DAV:  10    -0.125928166078E+04    0.11570E-04   -0.67618E-05  3584   0.701E-02    0.364E-02
DAV:  11    -0.125928165990E+04    0.87961E-06   -0.55159E-05  3576   0.798E-02
   1 F= -.12592817E+04 E0= -.12592817E+04  d E =-.287886E-23
```

Transport needs the bands' slopes within a few kT of each edge, which a uniform mesh smooths over where a valley is narrow. So the levels were found on a 6×6×4 mesh, and its spacing was then halved, up to three times, wherever a band bends sharply near an edge. That gave 102 distinct k-points, 76 of them on the uniform mesh. 13 valence and 7 conduction bands come within 1.2 eV of the edges, and BoltzTraP2 fitted each by a Fourier series that reaches 132 Å in real space. The density, the levels and the fit took 6114 s on 16 CPUs (AMD EPYC).

These are the levels in eV that VASP returned at those k-points, beginning with the nearest to either edge. V1 is the highest valence level and C1 the lowest conduction level.

| k | V3 | V2 | V1 | C1 | C2 | C3 |
| --- | --- | --- | --- | --- | --- | --- |
| (0, 0, 0) | 0.5860 | 1.0761 | 1.1517 | 3.0225 | 3.5114 | 3.6752 |
| (0, 0, 0.125) | 0.5862 | 1.0761 | 1.1517 | 3.0481 | 3.5008 | 3.6660 |
| (0, 0, 0.25) | 0.5865 | 1.0761 | 1.1516 | 3.1165 | 3.4682 | 3.6454 |
| (0, 0, 0.5) | 0.5865 | 1.0761 | 1.1515 | 3.2657 | 3.3692 | 3.6190 |
| (0, 0, 0.375) | 0.5865 | 1.0761 | 1.1515 | 3.2057 | 3.4146 | 3.6265 |
| (0, 0.083, 0) | 0.5637 | 1.0384 | 1.1445 | 3.0854 | 3.5433 | 3.7231 |
| (0, 0.083, −0.125) | 0.5636 | 1.0388 | 1.1445 | 3.1008 | 3.5386 | 3.7144 |
| (0, 0.083, 0.125) | 0.5649 | 1.0391 | 1.1444 | 3.1173 | 3.5285 | 3.7096 |
| (0, 0.083, −0.25) | 0.5643 | 1.0399 | 1.1444 | 3.1584 | 3.5132 | 3.6919 |
| (0, 0.083, 0.25) | 0.5659 | 1.0402 | 1.1443 | 3.1863 | 3.4943 | 3.6861 |
| (0, 0.083, −0.375) | 0.5652 | 1.0410 | 1.1443 | 3.2394 | 3.4670 | 3.6708 |
| (0, 0.083, 0.375) | 0.5663 | 1.0412 | 1.1442 | 3.2694 | 3.4433 | 3.6671 |
| (0, 0.083, 0.5) | 0.5659 | 1.0414 | 1.1442 | 3.3059 | 3.4175 | 3.6612 |
| (0, 0.167, 0) | 0.5346 | 0.9356 | 1.1223 | 3.2477 | 3.6253 | 3.8470 |
| (0, 0.167, −0.25) | 0.5338 | 0.9396 | 1.1221 | 3.2943 | 3.6109 | 3.8088 |
| (0, 0.167, 0.25) | 0.5405 | 0.9420 | 1.1217 | 3.3397 | 3.5801 | 3.7961 |
| (0, 0.167, 0.5) | 0.5386 | 0.9452 | 1.1216 | 3.4137 | 3.5387 | 3.7725 |
| (0.083, 0.083, 0.375) | 0.5659 | 1.0149 | 1.1133 | 3.3467 | 3.4757 | 3.6749 |
| (0.083, 0.083, −0.375) | 0.5661 | 1.0125 | 1.1128 | 3.2806 | 3.5200 | 3.6850 |
| (0.083, −0.083, 0.5) | 0.5656 | 1.0150 | 1.1128 | 3.3619 | 3.4642 | 3.6726 |
| (0.083, −0.083, 0.25) | 0.5641 | 1.0140 | 1.1126 | 3.2499 | 3.5386 | 3.6992 |
| (0.083, 0.083, 0.125) | 0.5650 | 1.0121 | 1.1125 | 3.2090 | 3.5523 | 3.7194 |
| (0.083, −0.083, −0.25) | 0.5668 | 1.0112 | 1.1121 | 3.2346 | 3.5396 | 3.7015 |
| (0.083, 0.083, −0.125) | 0.5655 | 1.0091 | 1.1120 | 3.1701 | 3.5698 | 3.7291 |
| (0.083, −0.083, 0) | 0.5652 | 1.0096 | 1.1119 | 3.1641 | 3.5729 | 3.7368 |
| (0.083, 0, 0.375) | 0.5865 | 1.0670 | 1.1013 | 3.2952 | 3.4466 | 3.6358 |
| (0.083, 0, 0.5) | 0.5868 | 1.0670 | 1.1012 | 3.3171 | 3.4291 | 3.6315 |
| (0.083, 0, 0.25) | 0.5865 | 1.0670 | 1.1002 | 3.2171 | 3.4957 | 3.6544 |
| (0.083, 0, −0.375) | 0.5874 | 1.0671 | 1.1001 | 3.2472 | 3.4764 | 3.6418 |
| (0.083, 0, 0.125) | 0.5869 | 1.0670 | 1.0986 | 3.1476 | 3.5287 | 3.6791 |
| (0.083, 0, −0.25) | 0.5879 | 1.0671 | 1.0984 | 3.1703 | 3.5168 | 3.6613 |
| (0.083, 0, 0) | 0.5875 | 1.0670 | 1.0972 | 3.1111 | 3.5427 | 3.6916 |
| (0.083, 0, −0.125) | 0.5880 | 1.0671 | 1.0971 | 3.1195 | 3.5387 | 3.6817 |
| (0.167, 0.167, 0.5) | 0.5814 | 0.8015 | 1.0618 | 3.5427 | 3.6470 | 3.7990 |
| (0.167, 0.167, −0.25) | 0.5783 | 0.7871 | 1.0616 | 3.4719 | 3.6715 | 3.8358 |
| (0.167, −0.167, −0.25) | 0.5826 | 0.7913 | 1.0615 | 3.4959 | 3.6570 | 3.8269 |
| (0.167, 0.167, 0.25) | 0.5833 | 0.8058 | 1.0613 | 3.5356 | 3.6450 | 3.8062 |
| (0.167, −0.167, 0.5) | 0.5786 | 0.8054 | 1.0612 | 3.5602 | 3.6318 | 3.7990 |
| (0.167, 0.167, 0) | 0.5802 | 0.7919 | 1.0611 | 3.4664 | 3.6683 | 3.8551 |
| (0.167, −0.167, 0) | 0.5812 | 0.7877 | 1.0611 | 3.4553 | 3.6779 | 3.8543 |
| (0.167, −0.167, 0.25) | 0.5771 | 0.8033 | 1.0608 | 3.5030 | 3.6685 | 3.8170 |
| (0.167, 0, 0.5) | 0.5990 | 0.9635 | 1.0405 | 3.4426 | 3.5454 | 3.6613 |
| (0.167, 0, −0.25) | 0.6002 | 0.9556 | 1.0405 | 3.3385 | 3.5925 | 3.6929 |
| (0.167, 0, 0) | 0.6006 | 0.9505 | 1.0404 | 3.3183 | 3.6021 | 3.7192 |
| (0.167, 0, 0.25) | 0.5993 | 0.9593 | 1.0404 | 3.4073 | 3.5697 | 3.6767 |
| (0, 0.333, 0) | 0.6206 | 0.6906 | 1.0297 | 3.6403 | 3.8076 | 4.0926 |
| (0, 0.333, −0.25) | 0.6256 | 0.6834 | 1.0292 | 3.6472 | 3.8116 | 4.0717 |
| (0, 0.333, 0.25) | 0.6386 | 0.6930 | 1.0276 | 3.6812 | 3.7914 | 4.0657 |
| (0, 0.333, 0.5) | 0.6423 | 0.6860 | 1.0271 | 3.6891 | 3.7946 | 4.0525 |
| (0.167, 0.333, 0.25) | 0.5268 | 0.7557 | 1.0233 | 3.7064 | 3.7677 | 4.0444 |
| (0.167, 0.333, 0.5) | 0.5012 | 0.7527 | 1.0231 | 3.7162 | 3.7649 | 4.0459 |
| (0.167, −0.333, 0.25) | 0.5188 | 0.7515 | 1.0231 | 3.6850 | 3.7769 | 4.0499 |
| (0.167, −0.333, 0.5) | 0.5215 | 0.7525 | 1.0231 | 3.7113 | 3.7696 | 4.0392 |
| (0.167, 0.333, 0) | 0.5066 | 0.7549 | 1.0230 | 3.6863 | 3.7713 | 4.0677 |
| (0.167, 0.333, −0.25) | 0.4704 | 0.7519 | 1.0228 | 3.6946 | 3.7701 | 4.0638 |
| (0.167, −0.333, 0) | 0.4764 | 0.7546 | 1.0227 | 3.6857 | 3.7706 | 4.0719 |
| (0.167, −0.333, −0.25) | 0.4872 | 0.7555 | 1.0227 | 3.7145 | 3.7606 | 4.0570 |
| (0.333, 0, 0.5) | 0.6265 | 0.7081 | 0.9435 | 3.5596 | 3.6383 | 3.6635 |
| (0.333, 0, 0.25) | 0.6257 | 0.7057 | 0.9434 | 3.5597 | 3.6409 | 3.6725 |
| (0.333, 0, −0.25) | 0.6249 | 0.7067 | 0.9433 | 3.5566 | 3.6211 | 3.6667 |
| (0.333, 0, 0) | 0.6242 | 0.7045 | 0.9431 | 3.5499 | 3.6454 | 3.6603 |
| (0.167, 0.5, 0) | 0.3600 | 0.9140 | 0.9168 | 3.7730 | 3.7922 | 4.1557 |
| (0.167, 0.5, 0.25) | 0.3690 | 0.9137 | 0.9164 | 3.7712 | 3.7906 | 4.1581 |
| (0.167, 0.5, −0.25) | 0.3382 | 0.9138 | 0.9160 | 3.7799 | 3.7957 | 4.1571 |
| (0.167, 0.5, 0.5) | 0.3601 | 0.9135 | 0.9156 | 3.7774 | 3.7947 | 4.1596 |
| (0.333, 0.167, −0.25) | 0.6112 | 0.7050 | 0.9139 | 3.5990 | 3.7089 | 3.7508 |
| (0.333, −0.167, −0.25) | 0.6140 | 0.7045 | 0.9135 | 3.5963 | 3.6968 | 3.7804 |
| (0.333, −0.167, 0) | 0.6119 | 0.7049 | 0.9128 | 3.6194 | 3.6893 | 3.7571 |
| (0.333, 0.167, 0) | 0.6120 | 0.7048 | 0.9123 | 3.5881 | 3.7150 | 3.7786 |
| (0.333, 0.167, 0.5) | 0.6185 | 0.7056 | 0.9122 | 3.6238 | 3.6940 | 3.7475 |
| (0.333, −0.167, 0.5) | 0.6203 | 0.7044 | 0.9112 | 3.5884 | 3.7103 | 3.7800 |
| (0.333, 0.167, 0.25) | 0.6191 | 0.7055 | 0.9107 | 3.6106 | 3.7023 | 3.7755 |
| (0.333, −0.167, 0.25) | 0.6180 | 0.7047 | 0.9105 | 3.6098 | 3.7049 | 3.7540 |
| (0.333, 0.333, −0.25) | 0.4411 | 0.7946 | 0.8824 | 3.7090 | 3.8014 | 3.9594 |
| (0.333, −0.333, 0) | 0.4448 | 0.7949 | 0.8816 | 3.7153 | 3.7885 | 3.9665 |
| (0.333, −0.333, −0.25) | 0.4459 | 0.7940 | 0.8816 | 3.7033 | 3.8008 | 3.9814 |
| (0.333, 0.333, 0.5) | 0.4516 | 0.7954 | 0.8811 | 3.7166 | 3.7968 | 3.9525 |
| (0.333, 0.333, 0) | 0.4490 | 0.7942 | 0.8802 | 3.7075 | 3.7980 | 3.9777 |
| (0, 0.5, 0) | 0.3511 | 0.8741 | 0.8797 | 3.8335 | 3.8512 | 4.1947 |
| (0.333, −0.333, 0.5) | 0.4564 | 0.7943 | 0.8793 | 3.7038 | 3.8010 | 3.9767 |
| (0.333, −0.333, 0.25) | 0.4558 | 0.7952 | 0.8792 | 3.7155 | 3.7888 | 3.9617 |
| (0.333, 0.333, 0.25) | 0.4591 | 0.7950 | 0.8789 | 3.7160 | 3.7926 | 3.9701 |
| (0, 0.5, 0.25) | 0.3695 | 0.8709 | 0.8777 | 3.8351 | 3.8540 | 4.1971 |
| (0, 0.5, 0.5) | 0.3738 | 0.8700 | 0.8734 | 3.8374 | 3.8562 | 4.2003 |
| (0.333, 0.5, 0.5) | 0.3644 | 0.8516 | 0.8526 | 3.7995 | 3.8044 | 4.0684 |
| (0.333, 0.5, 0.25) | 0.3696 | 0.8516 | 0.8525 | 3.7954 | 3.8016 | 4.0666 |
| (0.333, 0.5, 0) | 0.3649 | 0.8519 | 0.8523 | 3.7943 | 3.8046 | 4.0707 |
| (0.333, 0.5, −0.25) | 0.3563 | 0.8520 | 0.8522 | 3.7998 | 3.8059 | 4.0736 |
| (0.5, 0, 0.5) | 0.6742 | 0.8153 | 0.8162 | 3.4548 | 3.5243 | 3.6346 |
| (0.5, 0, 0.25) | 0.6738 | 0.8149 | 0.8161 | 3.4841 | 3.4869 | 3.6617 |
| (0.5, 0, 0) | 0.6742 | 0.8148 | 0.8156 | 3.4577 | 3.5226 | 3.6400 |
| (0.5, 0.167, 0.25) | 0.6607 | 0.7477 | 0.7522 | 3.5793 | 3.5975 | 3.7491 |
| (0.5, 0.167, −0.25) | 0.6597 | 0.7472 | 0.7522 | 3.5743 | 3.5865 | 3.7517 |
| (0.5, 0.167, 0.5) | 0.6602 | 0.7491 | 0.7508 | 3.5556 | 3.6154 | 3.7359 |
| (0.5, 0.167, 0) | 0.6606 | 0.7491 | 0.7504 | 3.5617 | 3.6158 | 3.7344 |
| (0.5, 0.333, 0.25) | 0.6277 | 0.6450 | 0.6532 | 3.7895 | 3.8127 | 3.9175 |
| (0.5, 0.333, 0) | 0.6278 | 0.6472 | 0.6521 | 3.7871 | 3.8145 | 3.9101 |
| (0.5, 0.333, −0.25) | 0.6259 | 0.6462 | 0.6521 | 3.7879 | 3.8007 | 3.9211 |
| (0.5, 0.333, 0.5) | 0.6286 | 0.6465 | 0.6502 | 3.7780 | 3.8137 | 3.9198 |
| (0.5, 0.5, 0) | 0.6074 | 0.6163 | 0.6227 | 3.9313 | 3.9411 | 3.9733 |
| (0.5, 0.5, 0.25) | 0.6047 | 0.6180 | 0.6195 | 3.9280 | 3.9383 | 3.9813 |
| (0.5, 0.5, 0.5) | 0.6078 | 0.6149 | 0.6189 | 3.9237 | 3.9393 | 3.9797 |

BoltzTraP2 returned 1.1517 eV for the valence band's top and 3.0225 eV for the conduction band's bottom. Their difference is a gap of 1.871 eV, against 1.825 eV in the run that relaxed the cell, which had rVV10 and other settings. A semilocal gap is too narrow, and a hybrid functional widens it by mixing in exact exchange. In separate runs in our DFT code, the dielectric-dependent hybrid of r²SCAN made this state's gap 1.107 eV wider than r²SCAN did, so for transport the two sides were moved that much further apart. That matters only for carriers that heat excites across it, and leaves the masses as they are.

A series can swing between its points, so 24 further k-points beside the edges were calculated and kept out of the fit:

| k | V1 calculated | V1 fitted | C1 calculated | C1 fitted |
| --- | --- | --- | --- | --- |
| (0.005, −0.012, −0.011) | 1.1514 | 1.1513 | 3.0244 | 3.0243 |
| (−0.026, −0.009, 0.028) | 1.1461 | 1.1443 | 3.0326 | 3.0325 |
| (−0.016, 0.032, −0.071) | 1.1488 | 1.1481 | 3.0433 | 3.0433 |
| (−0.068, 0.059, 0.057) | 1.1202 | 1.1182 | 3.1130 | 3.1125 |
| (0.005, −0.012, 0.239) | 1.1513 | 1.1512 | 3.1102 | 3.1103 |
| (−0.026, −0.009, 0.278) | 1.1460 | 1.1445 | 3.1344 | 3.1336 |
| (−0.016, 0.032, 0.179) | 1.1485 | 1.1479 | 3.0861 | 3.0861 |
| (−0.068, 0.059, 0.307) | 1.1208 | 1.1193 | 3.2208 | 3.2213 |
| (0.005, −0.012, 0.489) | 1.1511 | 1.1511 | 3.2660 | 3.2660 |
| (−0.026, −0.009, −0.472) | 1.1464 | 1.1450 | 3.2711 | 3.2697 |
| (−0.016, 0.032, 0.429) | 1.1485 | 1.1481 | 3.2518 | 3.2528 |
| (−0.068, 0.059, −0.443) | 1.1216 | 1.1202 | 3.3174 | 3.3175 |
| (0.005, 0.155, −0.011) | 1.1264 | 1.1260 | 3.2200 | 3.2199 |
| (−0.026, 0.158, 0.028) | 1.1236 | 1.1239 | 3.2368 | 3.2371 |
| (−0.016, 0.199, −0.071) | 1.1094 | 1.1124 | 3.3233 | 3.3233 |
| (−0.068, 0.226, 0.057) | 1.0926 | 1.0976 | 3.4274 | 3.4325 |
| (0.005, 0.155, 0.239) | 1.1259 | 1.1255 | 3.3100 | 3.3101 |
| (−0.026, 0.158, 0.278) | 1.1230 | 1.1233 | 3.3376 | 3.3381 |
| (−0.016, 0.199, 0.179) | 1.1087 | 1.1117 | 3.3766 | 3.3771 |
| (−0.068, 0.226, 0.307) | 1.0921 | 1.0970 | 3.5095 | 3.5120 |
| (0.005, 0.155, −0.261) | 1.1261 | 1.1257 | 3.2755 | 3.2756 |
| (−0.026, 0.158, −0.222) | 1.1237 | 1.1238 | 3.2746 | 3.2750 |
| (−0.016, 0.199, −0.321) | 1.1089 | 1.1118 | 3.3943 | 3.3981 |
| (−0.068, 0.226, −0.193) | 1.0930 | 1.0976 | 3.4365 | 3.4416 |

Over all the bands, weighted by how near each level is to its edge, the root mean square miss is 2.2 meV. The series doesn't overshoot the calculated edges.

### Valleys and band edges

A valley is a minimum of a band's distance from the gap. Minima with a barrier of under 15 meV between them count as one valley, which is placed at a point of symmetry if it holds one, and its depth is that of its lowest point. These lie within 0.3 eV of their edge. Copies are those that symmetry makes, less any that are joined in that way, and more copies or bands hold more carriers at the same energy.

| Carriers | k | Depth (eV) | Copies | Bands |
| --- | --- | --- | --- | --- |
| holes | (0, 0, 0) | 0.000 | 1 | 1 |
| holes | (0, 0, 0.5) | 0.074 | 1 | 1 |
| holes | (0.233, 0.5, −0.083) | 0.223 | 2 | 1 |
| electrons | (0, 0, 0) | 0.000 | 1 | 1 |

The highest valence band is 0.53 eV wide among the calculated points, and the lowest conduction band 0.91 eV.

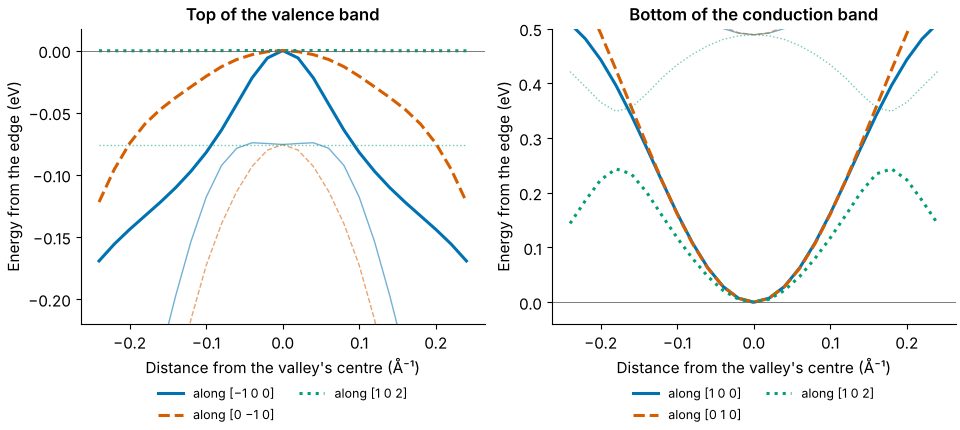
The interpolated bands of MgAlAt5 (S3) near each edge, in r²SCAN, along the three principal axes of that side's conductivity. Thick lines are the band at the edge, and thin ones any of the next three that come into view. The two panels have their own scales.

The band at the holes' edge, in eV from that edge, through k = (0, 0, 0):

| Distance (Å⁻¹) | Along [−1 0 0] | Along [0 −1 0] | Along [1 0 2] |
| --- | --- | --- | --- |
| −0.24 | −0.1693 | −0.1219 | −0.0002 |
| −0.22 | −0.1557 | −0.0955 | −0.0002 |
| −0.20 | −0.1439 | −0.0747 | −0.0002 |
| −0.18 | −0.1330 | −0.0591 | −0.0002 |
| −0.16 | −0.1221 | −0.0474 | −0.0002 |
| −0.14 | −0.1104 | −0.0379 | −0.0002 |
| −0.12 | −0.0972 | −0.0292 | −0.0002 |
| −0.10 | −0.0820 | −0.0207 | −0.0001 |
| −0.08 | −0.0640 | −0.0130 | −0.0001 |
| −0.06 | −0.0431 | −0.0072 | 0.0000 |
| −0.04 | −0.0220 | −0.0033 | 0.0000 |
| −0.02 | −0.0060 | −0.0009 | 0.0000 |
| 0.00 | 0.0000 | 0.0000 | 0.0000 |
| 0.02 | −0.0060 | −0.0009 | 0.0000 |
| 0.04 | −0.0220 | −0.0033 | 0.0000 |
| 0.06 | −0.0431 | −0.0072 | 0.0000 |
| 0.08 | −0.0640 | −0.0130 | −0.0001 |
| 0.10 | −0.0820 | −0.0207 | −0.0001 |
| 0.12 | −0.0972 | −0.0292 | −0.0002 |
| 0.14 | −0.1104 | −0.0379 | −0.0002 |
| 0.16 | −0.1221 | −0.0474 | −0.0002 |
| 0.18 | −0.1330 | −0.0591 | −0.0002 |
| 0.20 | −0.1439 | −0.0747 | −0.0002 |
| 0.22 | −0.1557 | −0.0955 | −0.0002 |
| 0.24 | −0.1693 | −0.1219 | −0.0002 |

Its rise is its mean move away from the gap at ±0.04 Å⁻¹, and a parabola has m/mₑ = 3.81 eV Å² × k² over that rise. These masses are the fitted series' at this one point, and the next section's average over all the warm carriers.

| Along | Rise (meV) | Mass (mₑ) |
| --- | --- | --- |
| [−1 0 0] | 22.00 | 0.28 |
| [0 −1 0] | 3.30 | 1.8 |
| [1 0 2] | 0.00 | flat |

The band at the electrons' edge, in eV from that edge, through k = (0, 0, 0):

| Distance (Å⁻¹) | Along [1 0 0] | Along [0 1 0] | Along [1 0 2] |
| --- | --- | --- | --- |
| −0.24 | 0.5093 | 0.6127 | 0.1440 |
| −0.22 | 0.4814 | 0.5541 | 0.1857 |
| −0.20 | 0.4434 | 0.4912 | 0.2237 |
| −0.18 | 0.3963 | 0.4249 | 0.2437 |
| −0.16 | 0.3418 | 0.3567 | 0.2345 |
| −0.14 | 0.2825 | 0.2884 | 0.2011 |
| −0.12 | 0.2215 | 0.2224 | 0.1587 |
| −0.10 | 0.1622 | 0.1611 | 0.1176 |
| −0.08 | 0.1083 | 0.1070 | 0.0800 |
| −0.06 | 0.0628 | 0.0621 | 0.0470 |
| −0.04 | 0.0286 | 0.0283 | 0.0214 |
| −0.02 | 0.0073 | 0.0072 | 0.0054 |
| 0.00 | 0.0000 | 0.0000 | 0.0000 |
| 0.02 | 0.0073 | 0.0072 | 0.0054 |
| 0.04 | 0.0286 | 0.0283 | 0.0214 |
| 0.06 | 0.0628 | 0.0621 | 0.0470 |
| 0.08 | 0.1083 | 0.1070 | 0.0800 |
| 0.10 | 0.1622 | 0.1611 | 0.1176 |
| 0.12 | 0.2215 | 0.2224 | 0.1587 |
| 0.14 | 0.2825 | 0.2884 | 0.2011 |
| 0.16 | 0.3418 | 0.3567 | 0.2345 |
| 0.18 | 0.3963 | 0.4249 | 0.2437 |
| 0.20 | 0.4434 | 0.4912 | 0.2237 |
| 0.22 | 0.4814 | 0.5541 | 0.1857 |
| 0.24 | 0.5093 | 0.6127 | 0.1440 |

Its rises and masses are found in the same way.

| Along | Rise (meV) | Mass (mₑ) |
| --- | --- | --- |
| [1 0 0] | 28.60 | 0.21 |
| [0 1 0] | 28.30 | 0.22 |
| [1 0 2] | 21.40 | 0.28 |

### Effective masses

The mass that counts for conduction averages over every valley and band that the carriers occupy. With one time τ between collisions, σ = ne²τ/m, so the calculated σ/τ and n give the tensor 1/m without any knowledge of τ.

For holes at 300 K, BoltzTraP2 returned these densities and conductivities, with σ/τ in 10¹⁶ S/(m s):

| Fermi level into the band (eV) | Holes per cm³ | xx | xy | xz | yy | yz | zz |
| --- | --- | --- | --- | --- | --- | --- | --- |
| −0.220 | 1.47×10¹⁶ | 0.0552 | −0.0001 | −0.0002 | 0.0246 | 0.0000 | 0.0000 |
| −0.200 | 3.18×10¹⁶ | 0.1197 | −0.0003 | −0.0003 | 0.0533 | 0.0000 | 0.0001 |
| −0.180 | 6.89×10¹⁶ | 0.2594 | −0.0006 | −0.0007 | 0.1155 | 0.0000 | 0.0001 |
| −0.160 | 1.49×10¹⁷ | 0.5619 | −0.0012 | −0.0016 | 0.2503 | 0.0001 | 0.0002 |
| −0.140 | 3.23×10¹⁷ | 1.2164 | −0.0026 | −0.0035 | 0.5421 | 0.0001 | 0.0005 |
| −0.120 | 7.00×10¹⁷ | 2.6288 | −0.0056 | −0.0076 | 1.1732 | 0.0003 | 0.0011 |
| −0.100 | 1.51×10¹⁸ | 5.6613 | −0.0120 | −0.0164 | 2.5338 | 0.0007 | 0.0024 |
| −0.080 | 3.24×10¹⁸ | 12.1027 | −0.0256 | −0.0350 | 5.4496 | 0.0014 | 0.0052 |
| −0.060 | 6.89×10¹⁸ | 25.4816 | −0.0535 | −0.0736 | 11.6208 | 0.0030 | 0.0109 |
| −0.040 | 1.43×10¹⁹ | 52.0617 | −0.1079 | −0.1504 | 24.3651 | 0.0062 | 0.0224 |
| −0.020 | 2.87×10¹⁹ | 100.7760 | −0.2030 | −0.2908 | 49.5568 | 0.0127 | 0.0438 |
| 0.000 | 5.42×10¹⁹ | 179.4810 | −0.3418 | −0.5175 | 96.1617 | 0.0244 | 0.0784 |
| +0.020 | 9.47×10¹⁹ | 288.1790 | −0.4958 | −0.8300 | 175.7520 | 0.0442 | 0.1253 |

Between those rows, the 1.0×10¹⁷ holes per cm³ of a net doping of 10¹⁷ have this σ/τ, in the same unit:

```
    0.3763    -0.0008    -0.0011
   -0.0008     0.1676     0.0000
   -0.0011     0.0000     0.0002
```

Dividing by ne²/mₑ = 0.2818, also in that unit, gives 1/m in 1/mₑ:

```
    1.335    -0.003    -0.004
   -0.003     0.595     0.000
   -0.004     0.000     0.001
```

Its principal masses are 0.75 along [1 0 0], 1.7 along [0 1 0] and over 30 along [1 0 2]. The conductivity mass of grains side by side is their harmonic mean, 1.55 mₑ. The Fermi level lies 0.170 eV from the edge, inside the gap, where one parabolic band of free electrons would hold 3.44×10¹⁶ per cm³. The density-of-states mass is therefore (1.00×10¹⁷/3.44×10¹⁶)^(2/3) = 2.03 mₑ.

With four different tenths of the k-points left out of the fit, though never the two at the edges, the conductivity mass is 1.554, 1.544, 1.552 and 1.559. Its largest change, 0.0096 mₑ, is taken as the error from the sampling.

For electrons at 300 K, BoltzTraP2 returned these densities and conductivities, with σ/τ in 10¹⁶ S/(m s):

| Fermi level into the band (eV) | Electrons per cm³ | xx | xy | xz | yy | yz | zz |
| --- | --- | --- | --- | --- | --- | --- | --- |
| −0.138 | 1.46×10¹⁶ | 0.1791 | 0.0002 | −0.0031 | 0.1772 | 0.0008 | 0.1299 |
| −0.118 | 3.15×10¹⁶ | 0.3874 | 0.0004 | −0.0067 | 0.3834 | 0.0018 | 0.2809 |
| −0.098 | 6.80×10¹⁶ | 0.8362 | 0.0008 | −0.0144 | 0.8275 | 0.0039 | 0.6063 |
| −0.078 | 1.46×10¹⁷ | 1.7958 | 0.0018 | −0.0309 | 1.7772 | 0.0083 | 1.3018 |
| −0.058 | 3.11×10¹⁷ | 3.8179 | 0.0038 | −0.0656 | 3.7784 | 0.0179 | 2.7664 |
| −0.038 | 6.49×10¹⁷ | 7.9543 | 0.0081 | −0.1364 | 7.8725 | 0.0379 | 5.7586 |
| −0.018 | 1.31×10¹⁸ | 15.9724 | 0.0172 | −0.2726 | 15.8104 | 0.0784 | 11.5431 |
| +0.002 | 2.49×10¹⁸ | 30.2463 | 0.0355 | −0.5127 | 29.9462 | 0.1555 | 21.7870 |
| +0.022 | 4.41×10¹⁸ | 53.0036 | 0.0700 | −0.8895 | 52.4926 | 0.2908 | 37.9657 |
| +0.042 | 7.19×10¹⁸ | 85.3808 | 0.1311 | −1.4105 | 84.5896 | 0.5116 | 60.6424 |
| +0.062 | 1.09×10¹⁹ | 127.2250 | 0.2347 | −2.0549 | 126.1420 | 0.8492 | 89.3692 |
| +0.082 | 1.55×10¹⁹ | 177.6130 | 0.3931 | −2.7917 | 176.3740 | 1.3256 | 123.1580 |
| +0.102 | 2.10×10¹⁹ | 235.4270 | 0.5976 | −3.5998 | 234.3630 | 1.9458 | 160.8910 |
| +0.122 | 2.73×10¹⁹ | 299.6670 | 0.8245 | −4.4736 | 299.2860 | 2.6894 | 201.4250 |
| +0.142 | 3.45×10¹⁹ | 369.4780 | 1.0402 | −5.4179 | 370.4790 | 3.4906 | 243.4280 |
| +0.162 | 4.26×10¹⁹ | 444.0430 | 1.2066 | −6.4424 | 447.3730 | 4.2624 | 285.0790 |

Between those rows, the 1.0×10¹⁷ electrons per cm³ of a net doping of 10¹⁷ have this σ/τ, in the same unit:

```
    1.2286     0.0012    -0.0212
    0.0012     1.2158     0.0057
   -0.0212     0.0057     0.8907
```

Dividing by ne²/mₑ = 0.2818, also in that unit, gives 1/m in 1/mₑ:

```
    4.360     0.004    -0.075
    0.004     4.314     0.020
   -0.075     0.020     3.161
```

Its principal masses are 0.23 along [1 0 0], 0.23 along [0 1 0] and 0.32 along [1 0 2]. The conductivity mass of grains side by side is their harmonic mean, 0.253 mₑ. The Fermi level lies 0.088 eV from the edge, inside the gap, where one parabolic band of free electrons would hold 8.32×10¹⁷ per cm³. The density-of-states mass is therefore (1.00×10¹⁷/8.32×10¹⁷)^(2/3) = 0.243 mₑ.

With four different tenths of the k-points left out of the fit, though never the two at the edges, the conductivity mass is 0.2544, 0.2534, 0.2526 and 0.2544. Its largest change, 9.2×10⁻⁴ mₑ, is taken as the error from the sampling. BoltzTraP2's four fits and sums, for both carriers, took 19 s on 4 CPUs (AMD EPYC).

Hotter carriers reach further from the edge, where a band is no longer a parabola and other valleys begin:

| Carriers | T (K) | Lightest | Middle | Heaviest | Conductivity mass | Density-of-states mass |
| --- | --- | --- | --- | --- | --- | --- |
| holes | 300 | 0.749 | 1.68 | over 30 | 1.55 | 2.03 |
| holes | 600 | 1.03 | 1.35 | over 30 | 1.76 | 1.93 |
| holes | 900 | 1.16 | 1.36 | over 30 | 1.88 | 1.86 |
| electrons | 300 | 0.229 | 0.232 | 0.317 | 0.253 | 0.243 |
| electrons | 600 | 0.254 | 0.255 | 0.380 | 0.286 | 0.259 |
| electrons | 900 | 0.294 | 0.308 | 0.511 | 0.348 | 0.286 |

### The undoped crystal

A band holds carriers as N = 2(m kT/2πħ²)^(3/2) levels at its edge would, with m the density-of-states mass above. Heat then excites nᵢ = √(N_c N_v) exp(−E_g/2kT) of each kind. The gap is 1.871 + 1.107 = 2.978 eV, with the correction from the dielectric-dependent hybrid of r²SCAN, and is kept at its value for atoms at rest. Hybrids differ in how much exact exchange they mix in, and so in the gap. In the calculation of this polymorph's optics, HSE06 widens it by 2.155 − 1.825 = 0.330 eV. That would multiply nᵢ at 300 K by exp((1.107 − 0.330) eV/2kT), which is about 3.4×10⁶, and shows how uncertain nᵢ is.

| T (K) | N_c (per cm³) | N_v (per cm³) | E_g/2kT | nᵢ (per cm³) | Fermi level above the valence top (eV) |
| --- | --- | --- | --- | --- | --- |
| 300 | 3.01×10¹⁸ | 7.28×10¹⁹ | 57.59 | 1.44×10⁻⁶ | 1.530 |
| 600 | 9.34×10¹⁸ | 1.90×10²⁰ | 28.80 | 1.31×10⁷ | 1.567 |
| 900 | 2.00×10¹⁹ | 3.31×10²⁰ | 19.20 | 3.74×10¹¹ | 1.598 |

### The Hall effect

With one kind of carrier alone, a Hall measurement gives n/r in place of the carriers' density n. With one time between collisions, the factor r is 1 for a single parabolic band, and departs from it where bands are warped or where light and heavy carriers conduct together. The sums were taken on a mesh of 75×55×27. For each carrier, S is the sum of v²(−∂f/∂E) along an axis, in 1/mₑ, and A is that of the slopes times the band's curvature in the plane of two axes, in 1/mₑ². For a field along axis 3, r₃ = A₁₂/(S₁S₂), and likewise for the others. None is given where the carriers would have to move along an axis with a mass over 3, since they would hop. A time that changes with energy would raise r. The fit and these sums took 4 s on 16 CPUs (AMD EPYC).

For holes, axes 1, 2 and 3 lie along [−1 0 0], [0 −1 0] and [1 0 2].

| T (K) | Per cm³ | S₁ | S₂ | S₃ | A₂₃ | A₁₃ | A₁₂ | r₃ |
| --- | --- | --- | --- | --- | --- | --- | --- | --- |
| 300 | 10¹⁷ | 1.335 | 0.5945 | 5.572×10⁻⁴ | 2.243×10⁻⁵ | −1.533×10⁻⁴ | 0.5053 | 0.64 |
| 300 | 10¹⁹ | 1.303 | 0.6004 | 5.483×10⁻⁴ | 1.643×10⁻⁵ | −1.377×10⁻⁴ | 0.5008 | 0.64 |
| 300 | 10²⁰ | 1.069 | 0.6627 | 4.553×10⁻⁴ | −3.474×10⁻⁵ | −2.945×10⁻⁵ | 0.5143 | 0.73 |
| 600 | 10¹⁷ | 0.9682 | 0.7381 | 5.377×10⁻⁴ | 2.774×10⁻⁵ | −9.007×10⁻⁵ | 0.6786 | 0.95 |
| 600 | 10¹⁹ | 0.9610 | 0.7409 | 5.374×10⁻⁴ | 2.789×10⁻⁵ | −8.889×10⁻⁵ | 0.6821 | 0.96 |
| 600 | 10²⁰ | 0.9069 | 0.7647 | 5.405×10⁻⁴ | 3.288×10⁻⁵ | −8.466×10⁻⁵ | 0.7162 | 1.03 |
| 900 | 10¹⁷ | 0.8636 | 0.7343 | 7.118×10⁻⁴ | 9.716×10⁻⁵ | −1.485×10⁻⁴ | 0.7037 | 1.11 |
| 900 | 10¹⁹ | 0.8611 | 0.7348 | 7.142×10⁻⁴ | 9.821×10⁻⁵ | −1.492×10⁻⁴ | 0.7049 | 1.11 |
| 900 | 10²⁰ | 0.8416 | 0.7376 | 7.382×10⁻⁴ | 1.085×10⁻⁴ | −1.564×10⁻⁴ | 0.7141 | 1.15 |

For electrons, axes 1, 2 and 3 lie along [1 0 0], [0 1 0] and [1 0 2].

| T (K) | Per cm³ | S₁ | S₂ | S₃ | A₂₃ | A₁₃ | A₁₂ | r₁ | r₂ | r₃ |
| --- | --- | --- | --- | --- | --- | --- | --- | --- | --- | --- |
| 300 | 10¹⁷ | 4.363 | 4.316 | 3.157 | 13.69 | 13.84 | 18.88 | 1.00 | 1.01 | 1.00 |
| 300 | 10¹⁹ | 4.165 | 4.127 | 2.927 | 12.14 | 12.26 | 17.24 | 1.01 | 1.01 | 1.00 |
| 300 | 10²⁰ | 3.071 | 3.231 | 1.390 | 4.665 | 4.403 | 10.01 | 1.04 | 1.03 | 1.01 |
| 600 | 10¹⁷ | 3.924 | 3.932 | 2.630 | 10.67 | 10.71 | 15.71 | 1.03 | 1.04 | 1.02 |
| 600 | 10¹⁹ | 3.780 | 3.809 | 2.456 | 9.708 | 9.706 | 14.70 | 1.04 | 1.05 | 1.02 |
| 600 | 10²⁰ | 2.760 | 3.010 | 1.238 | 4.174 | 3.913 | 8.813 | 1.12 | 1.15 | 1.06 |
| 900 | 10¹⁷ | 3.253 | 3.402 | 1.960 | 7.569 | 7.491 | 12.10 | 1.14 | 1.18 | 1.09 |
| 900 | 10¹⁹ | 3.126 | 3.301 | 1.829 | 6.942 | 6.838 | 11.38 | 1.15 | 1.20 | 1.10 |
| 900 | 10²⁰ | 2.247 | 2.623 | 1.010 | 3.422 | 3.197 | 7.065 | 1.29 | 1.41 | 1.20 |

### Limits

A mass's error bar is its largest change when a tenth of the k-points is left out of the fit. That covers the sampling alone, and not the functional or the model. Along [1 0 2] the holes' mass is over 3, so their motion that way would be by hopping, and band transport's values along it aren't to be believed. Spin–orbit coupling is left out of S3, though heavy elements make up much of a band edge in the run that relaxed the cell, so that side's mass is uncertain. No Boltzmann mobility is given. It would need the static permittivity and the elastic constants of this cell from DFT. Whether the crystal can be doped is a question for its defects.
